# Simulated properties of Ho2Re3H18, polymorph S10

The nominal charges in Ho2Re3H18 are Ho +3, Re +4 and H -1. A structure search gave the polymorphs and their orderings their names. “The learned potential” is the interatomic potential of that search. Our DFT code, like VASP, is a plane-wave DFT code. r²SCAN+EpsX is a hybrid whose share of exact exchange is set by the crystal's calculated ε∞. These logs supplement a report on the compound, whose other calculations supply the inputs that aren't derived here.

S10, an ordered state, as relaxed in r²SCAN+rVV10 with no U, in fractional coordinates:
P1; a 4.684, b 8.614, c 9.235, α 105.7, β 91.8, γ 104.9
Ho 0.481 0.229 0.954
Ho 0.137 0.555 0.794
Ho 0.461 0.225 0.480
Ho 0.124 0.568 0.316
Re 0.688 0.613 0.066
Re 0.967 0.167 0.711
Re 0.389 0.895 0.568
Re 0.678 0.614 0.577
Re 0.972 0.184 0.210
Re 0.671 0.889 0.882
H 0.027 0.694 0.020
H 0.926 0.747 0.218
H 0.012 0.915 0.955
H 0.701 0.266 0.740
H 0.179 0.045 0.586
H 0.327 0.516 0.999
H 0.310 0.299 0.737
H 0.766 0.954 0.596
H 0.574 0.492 0.178
H 0.683 0.818 0.043
H 0.488 0.713 0.193
H 0.896 0.484 0.070
H 0.442 0.978 0.788
H 0.669 0.502 0.883
H 0.066 0.293 0.084
H 0.030 0.292 0.887
H 0.547 0.967 0.434
H 0.994 0.028 0.823
H 0.028 0.751 0.554
H 0.874 0.760 0.766
H 0.182 0.858 0.406
H 0.721 0.295 0.207
H 0.237 0.106 0.122
H 0.321 0.496 0.546
H 0.299 0.318 0.284
H 0.672 0.051 0.048
H 0.636 0.490 0.689
H 0.549 0.751 0.460
H 0.462 0.748 0.710
H 0.906 0.491 0.537
H 0.677 0.081 0.283
H 0.633 0.527 0.388
H 0.978 0.256 0.567
H 0.988 0.288 0.389
H 0.337 0.835 0.942
H 0.076 0.042 0.282
Ho has 11 to 16 H at 2.21–2.68 Å (uncounted ones from 2.69); Re has 7 or 8 H at 1.64–1.98 Å.
By those neighbours, the Ho polyhedra share corners, edges and faces with one another and form sheets; the Re polyhedra share corners and edges with one another and form chains. All the bonds between cations and anions together form a three-dimensional network.

A calculation below may use another cell or other axes, or relax the structure again.

## Magnetism of Ho2Re3H18, polymorph S10

These runs look for the magnetic ground state. They fix a Hubbard U, try several fillings of the open shells, and go on to compare spin orders where there are any to compare.

Starting structure, polymorph S10, from a relaxation in r²SCAN+rVV10 that was later run again
atoms  volume (Å³ an atom)
46     7.499

Our DFT code, linear response in r²SCAN+U, polymorph S10, in a first state, with U in = Ho 4.0 eV, Re 4.0 eV, cell repeated 2×1×1
Crystal: 92 atoms, lattice volume = 689.911 Å³
Ho (atom 36 and its equivalents): n₀ = 10.0003, χ₀ = -0.0193 eV⁻¹, χ = -0.0192 eV⁻¹, U = 0.119 eV
Ho (atom 37 and its equivalents): n₀ = 9.9959, χ₀ = -0.0181 eV⁻¹, χ = -0.0181 eV⁻¹, U = -0.061 eV
Ho (atom 38 and its equivalents): n₀ = 9.9979, χ₀ = -0.0192 eV⁻¹, χ = -0.0192 eV⁻¹, U = 0.111 eV
Ho (atom 39 and its equivalents): n₀ = 9.9969, χ₀ = -0.0176 eV⁻¹, χ = -0.0176 eV⁻¹, U = 0.086 eV
Re (atom 40 and its equivalents): n₀ = 6.1672, χ₀ = -0.4781 eV⁻¹, χ = -0.1911 eV⁻¹, U = 3.140 eV
Re (atom 41 and its equivalents): n₀ = 6.2707, χ₀ = -0.4630 eV⁻¹, χ = -0.1824 eV⁻¹, U = 3.323 eV
Re (atom 42 and its equivalents): n₀ = 6.2920, χ₀ = -0.4965 eV⁻¹, χ = -0.1866 eV⁻¹, U = 3.345 eV
Re (atom 43 and its equivalents): n₀ = 6.2836, χ₀ = -0.4581 eV⁻¹, χ = -0.1799 eV⁻¹, U = 3.375 eV
(the other sites' lines are left out, though they count in each element's mean)

Mean energy of the shell's filled levels (eV), polymorph S10, and the U at which r²SCAN+U meets HSE06: U in + (HSE06 − at U in) / (at U in + 1 − at U in)
element  measured from                      HSE06   at U in  at U in + 1  U (eV)
Ho       the mean of the filled H s levels  -1.865  -2.274   -2.839       3.28

Our DFT code, linear response in r²SCAN+U, polymorph S10, in the lowest state of the search below, with U in = Ho 3.28 eV, Re 3.26 eV, cell repeated 2×1×1
Crystal: 92 atoms, lattice volume = 689.911 Å³
Ho (atom 36 and its equivalents): n₀ = 10.0068, χ₀ = -0.0250 eV⁻¹, χ = -0.0243 eV⁻¹, U = 0.982 eV
Ho (atom 37 and its equivalents): n₀ = 10.0074, χ₀ = -0.0248 eV⁻¹, χ = -0.0242 eV⁻¹, U = 0.896 eV
Ho (atom 38 and its equivalents): n₀ = 10.0049, χ₀ = -0.0248 eV⁻¹, χ = -0.0242 eV⁻¹, U = 0.936 eV
Ho (atom 39 and its equivalents): n₀ = 10.0044, χ₀ = -0.0235 eV⁻¹, χ = -0.0230 eV⁻¹, U = 0.854 eV
Re (atom 40 and its equivalents): n₀ = 6.1568, χ₀ = -0.4810 eV⁻¹, χ = -0.1916 eV⁻¹, U = 3.136 eV
Re (atom 41 and its equivalents): n₀ = 6.2673, χ₀ = -0.4776 eV⁻¹, χ = -0.1841 eV⁻¹, U = 3.331 eV
Re (atom 42 and its equivalents): n₀ = 6.2837, χ₀ = -0.5155 eV⁻¹, χ = -0.1886 eV⁻¹, U = 3.355 eV
Re (atom 43 and its equivalents): n₀ = 6.2772, χ₀ = -0.4729 eV⁻¹, χ = -0.1818 eV⁻¹, U = 3.378 eV
(the other sites' lines are left out, though they count in each element's mean)

Mean energy of the shell's filled levels (eV), polymorph S10, and the U at which r²SCAN+U meets HSE06: U in + (HSE06 − at U in) / (at U in + 1 − at U in)
element  measured from                      HSE06   at U in  at U in + 1  U (eV)
Ho       the mean of the filled H s levels  -1.865  -1.81    -2.388       3.37



Occupation-matrix control in r²SCAN+U, polymorph S10, Ho with 10 electrons: 48 of 48 starts converged, and the lowest 15 end within 1 meV an ion of each other.

above lowest (eV an ion)  gap (eV)  moments (μB)
0.0000                    1.65      Ho |m| 3.96 to 3.97 Re |m| 0.00 to 0.01

Occupation-matrix control in r²SCAN+U, polymorph S10, Re with 2 electrons on three of the cell's six Re ions, over which the whole cell's energy is shared, while the others start as they last ended: 12 of 12 starts converged (the shell has 10 high-spin fillings), and the lowest 10 are listed
start               above lowest (eV an ion)  gap (eV)  moments (μB)
↑ yz x2-y2, ↓ none  0.0000                    1.65      Ho |m| 3.96 to 3.97 Re |m| 0.00 to 0.01
↑ xz x2-y2, ↓ none  0.0000                    1.66      Ho |m| 3.96 to 3.97 Re |m| 0.00 to 0.01
↑ z2 x2-y2, ↓ none  0.0000                    1.64      Ho |m| 3.96 to 3.97 Re |m| 0.00 to 0.01
↑ xz yz, ↓ none     0.0000                    1.64      Ho |m| 3.96 to 3.97 Re |m| 0.00 to 0.01
↑ z2 yz, ↓ none     0.0000                    1.64      Ho |m| 3.96 to 3.97 Re |m| 0.00 to 0.01
↑ z2 xz, ↓ none     0.0000                    1.65      Ho |m| 3.96 to 3.97 Re |m| 0.00 to 0.01
↑ yz xy, ↓ none     0.0000                    1.64      Ho |m| 3.96 to 3.97 Re |m| 0.00 to 0.01
↑ z2 xy, ↓ none     0.0000                    1.65      Ho |m| 3.96 to 3.97 Re |m| 0.00 to 0.01
↑ yz, ↓ yz          0.0000                    1.66      Ho |m| 3.96 to 3.97 Re |m| 0.00 to 0.01
↑ x2-y2 xy, ↓ none  0.0001                    1.63      Ho |m| 3.96 to 3.97 Re |m| 0.00 to 0.01

Occupation-matrix control in r²SCAN+U, polymorph S10, Re with 4 electrons on three of the cell's six Re ions, over which the whole cell's energy is shared, while the others start as they last ended: 9 of 9 starts converged, and the lowest 9 end within 1 meV an ion of each other
above lowest (eV an ion)  gap (eV)  moments (μB)
0.0000                    1.65      Ho |m| 3.96 to 3.97 Re |m| 0.00 to 0.01

U-ramping in r²SCAN+U, polymorph S10
share of U  E (eV)         gap (eV)
0           -111195.64604  0.305
0.1         -111193.42323  0.381
0.2         -111191.22294  0.473
0.4         -111186.88434  0.746
0.6         -111182.61588  1.02
0.8         -111178.40744  1.346
1           -111174.24954  1.666

The routes to the ground state at that U, polymorph S10. Each is named for its start, which the run is free to leave. The fillings tried have the nominal charge's count of electrons, or one within an electron of it. Where none of them beat the state that the search began with, an element's lowest filling is that state's
route                          E (eV)         gap (eV)  moments (μB)
lowest of all                  -111174.27034  1.651     Ho +3.96,+3.96,+3.96,+3.97 Re -0.00,-0.01,-0.01,-0.01,-0.00,-0.00
each element's lowest filling  -111174.27034  1.651     Ho +3.96,+3.96,+3.96,+3.97 Re -0.00,-0.01,-0.01,-0.01,-0.00,-0.00
Our code's search              -111174.27034  1.651     Ho +3.96,+3.96,+3.96,+3.97 Re -0.00,-0.01,-0.01,-0.01,-0.00,-0.00
U-ramping                      -111174.24954  1.666     Ho -3.96,+3.96,+3.96,-3.97 Re +0.00,-0.00,-0.00,-0.00,+0.00,-0.00

Unlike fillings after relaxation of the cell and atoms in r²SCAN+U+D4, polymorph S10. The spin orders are calculated on filling 2
state      atoms  volume (Å³ an atom)  space group  E (eV)         gap (eV)  moments (μB)
filling 1  46     7.559                P1           -111177.2561   1.523     Ho +3.96,+3.97,+3.97,+3.97 Re -0.00,-0.01,-0.00,-0.01,-0.00,-0.00
filling 2  46     7.554                P1           -111177.26277  1.536     Ho +3.96,+3.96,+3.97,+3.97 Re -0.01,-0.01,-0.00,-0.01,-0.00,-0.00

The primitive cell to which the supercells and wavevectors below refer, and its spins, polymorph S10
a =   4.7132  -0.0579  -0.0497  (Å; length 4.714)
b =  -2.3037   8.3321   0.0597  (Å; length 8.645)
c =  -0.3368  -2.6151   8.8712  (Å; length 9.255)
element  fractional position   moment (μB)
Ho       0.4694 0.2251 0.9600  +3.96
Ho       0.1620 0.5531 0.7844  +3.96
Ho       0.4722 0.2233 0.4793  +3.97
Ho       0.1602 0.5687 0.3101  +3.97

Collinear spin orders in r²SCAN+U, polymorph S10: the lowest 14 of 38, each against parallel spins in its own supercell (rows of the matrix on the primitive cell)
supercell    spins     above parallel (meV a primitive cell)  gap (eV)
100/010/001  udud      -0.162                                 1.53
100/020/001  uuuudddd  -0.147                                 1.54
200/010/001  uudddduu  -0.091                                 1.54
100/011/002  uuuudddd  -0.026                                 1.53
101/011/002  udduduud  -0.014                                 1.55
100/011/002  uududdud  0.002                                  1.53
100/011/002  udduduud  0.011                                  1.53
100/020/001  uuuddddu  0.023                                  1.54
100/010/002  uuuuuuud  0.027                                  1.54
100/010/001  uddd      0.042                                  1.53
100/011/002  uuuddddu  0.057                                  1.53
100/010/001  uuud      0.063                                  1.53
101/011/002  uduududd  0.091                                  1.55
100/010/002  uuuddddu  0.096                                  1.54

The order that is called the lowest from here on, polymorph S10
udud in 100/010/001

Our DFT code, HSE06, polymorph S10, the lowest order, run in supercell 100/020/001
Crystal: 92 atoms, lattice volume = 694.997 Å³
Magnetization: 0.0000 μB (210.0000 up, 210.0000 down)
Absolute magnetization: 32.4713 μB (∫|ρ↑−ρ↓|, with the PAW one-centre terms)
E sigma→0 (E₀):  -222152.187590 eV

Our DFT code, HSE06, polymorph S10, a rival (uuuudddd in 100/020/001), run in supercell 100/020/001
Crystal: 92 atoms, lattice volume = 694.997 Å³
Magnetization: 0.0000 μB (210.0000 up, 210.0000 down)
Absolute magnetization: 32.4985 μB (∫|ρ↑−ρ↓|, with the PAW one-centre terms)
E sigma→0 (E₀):  -222152.187255 eV

That rival above the lowest order, polymorph S10. It is the closest among the orders that fit one supercell with the lowest, kept their moments before the hybrid and differ from it in the fitted pairs' alignments. The hybrid's difference is rounded to a hundredth of a meV
functional  meV a primitive cell
r²SCAN+U    0.015
HSE06       0.170

No Monte Carlo for polymorph S10, as the fit doesn't determine the couplings: it misses an order that is left out by over two fifths of the rms energy
range of the orders' energies, a spin, over k_B (K): 1.61

The lowest order after its own relaxation in r²SCAN+U+D4, polymorph S10
state         atoms  volume (Å³ an atom)  space group  E (eV)         gap (eV)  moments (μB)
lowest order  46     7.554                P1           -111177.26293  1.538     Ho +3.96,-3.96,+3.97,-3.97 Re +0.00,-0.00,-0.00,+0.00,+0.00,-0.00



Our DFT code, the lowest of the runs with spin–orbit coupling, polymorph S10. Fully relativistic potentials give this energy a zero of its own.
r²SCAN+U gives a shell that isn't half full too little orbital moment, in an f shell by several times, so its orbital and total moments here are unreliable
Magnetization: |M| = 0.0026 μB,  M = (+0.0001, -0.0021, +0.0016) μB
E sigma→0 (E₀):  -110942.976645 eV
--- Hubbard shell moments (per corrected site; Tr N in electrons; μ in μ_B) ---
  shell 0 (Ho): Tr N=10.0082  μ_S=(-0.0001, +2.7484, +2.7485)  μ_L=(-0.0003, +0.7506, +0.7513)  μ=(-0.0004, +3.4991, +3.4998)
  shell 1 (Ho): Tr N=10.0089  μ_S=(-0.0002, -2.7484, -2.7485)  μ_L=(-0.0027, -0.7536, -0.7554)  μ=(-0.0029, -3.5020, -3.5040)
  shell 2 (Ho): Tr N=10.0063  μ_S=(+0.0001, +2.7490, +2.7486)  μ_L=(+0.0018, +0.7561, +0.7498)  μ=(+0.0019, +3.5051, +3.4984)
  shell 3 (Ho): Tr N=10.0052  μ_S=(-0.0001, -2.7499, -2.7498)  μ_L=(-0.0008, -0.7541, -0.7544)  μ=(-0.0008, -3.5040, -3.5042)
  shell 4 (Re): Tr N=6.1465  μ_S=(+0.0001, +0.0007, +0.0006)  μ_L=(+0.0001, +0.0008, +0.0003)  μ=(+0.0002, +0.0015, +0.0008)
  (the other shells' lines are left out)

Our DFT code, high-frequency dielectric tensor by linear response in HSE06, polymorph S10, and the hybrid's share of exact exchange
  6.946   -0.234    0.186
 -0.234    6.947    0.111
  0.186    0.111    6.638
3 / trace = 3 / 20.531 = 0.146
Our DFT code warned that the k-mesh looks too coarse for this response.

On the structure relaxed in r2SCAN+EpsX+D4, polymorph S10 (46 atoms, P1, 7.457 Å³ an atom). The gaps are between the points of a coarse k-mesh, and so are upper limits
method and order                E (eV)         gap (eV)  net moment (μB)  moments (μB)
r2SCAN+EpsX+D4, lowest order    -111176.81208  2.244     0.0              Ho +3.96,-3.96,+3.97,-3.97 Re -0.00,-0.00,-0.00,+0.00,+0.00,-0.00
r2SCAN+EpsX+D4, parallel spins  -111176.81182  2.231     16.0             Ho +3.96,+3.97,+3.97,+3.97 Re -0.00,-0.01,-0.00,-0.01,-0.00,-0.00
HSE06+D4, lowest order          -111082.76543  2.087     0.0              Ho +3.96,-3.96,+3.96,-3.96 Re -0.00,-0.00,-0.00,+0.00,+0.00,-0.00

The lowest order's own cell after that relaxation, and its moments over 0.3 μB, polymorph S10
a =   4.6975  -0.0571  -0.0523  (Å; length 4.698)
b =  -2.2954   8.2697   0.0490  (Å; length 8.582)
c =  -0.3411  -2.6084   8.8561  (Å; length 9.239)
element  fractional position   moment (μB)
Ho       0.4700 0.2238 0.9585  +3.96
Ho       0.1645 0.5538 0.7852  -3.96
Ho       0.4730 0.2233 0.4765  +3.97
Ho       0.1559 0.5702 0.3096  -3.97

### Limits

An order is the lowest only among the collinear ones that were tried, and on the one state of the open shells that they started from. Any temperature is for classical spins with fitted couplings. For an open f shell that isn't half filled, those leave out the shell's large anisotropy, and the temperature is no prediction.

## Charges and bonding of Ho2Re3H18 in polymorph S10

It is one ordered structure, in space group P1.

Bader's analysis divides space at the surfaces across which the electron density has no gradient, so that each nucleus has a basin. The basins were found in the density of all electrons, rebuilt from the projector-augmented waves, with the weights of Yu and Trinkle in critic2. The smooth valence density was then added up in them, since a grid can't resolve the cusps at the nuclei.

The cell has 46 atoms, and these vectors in Å, which fix the axes x, y and z and all fractional coordinates: a₁ = (4.6835, -0.0004, -0.0009); a₂ = (-2.2099, 8.3260, -0.0018); a₃ = (-0.2873, -2.6631, 8.8379). The 4f electrons of Ho are kept in the core, so their levels, moments and transitions are left out. The density is that of r²SCAN+rVV10 in VASP at 600 eV, on a 5×3×3 mesh of k-points, and is tabulated on a grid of 72×128×144 points.

```
       N       E                     dE             d eps       ncg     rms          rms(c)
DAV:   1    -0.586392496776E+03   -0.58639E+03   -0.66130E+00  8580   0.130E+01    0.284E+01
DAV:   2    -0.586154376937E+03    0.23812E+00   -0.63833E-01  9620   0.385E+00    0.309E+01
DAV:   3    -0.586193406657E+03   -0.39030E-01   -0.10937E-01  9460   0.113E+00    0.338E+01
DAV:   4    -0.586332436096E+03   -0.13903E+00   -0.33890E-01  8716   0.250E+00    0.145E+01
DAV:   5    -0.586140864725E+03    0.19157E+00   -0.20530E-01  9564   0.191E+00    0.528E+00
DAV:   6    -0.586152305312E+03   -0.11441E-01   -0.60204E-02  8892   0.757E-01    0.339E+00
DAV:   7    -0.586147474058E+03    0.48313E-02   -0.11786E-02  9524   0.432E-01    0.125E+00
DAV:   8    -0.586147565748E+03   -0.91690E-04   -0.28114E-03  9308   0.164E-01    0.750E-01
DAV:   9    -0.586147514052E+03    0.51696E-04   -0.24038E-04  9436   0.611E-02    0.463E-01
DAV:  10    -0.586147467688E+03    0.46364E-04   -0.26511E-04  8468   0.541E-02    0.113E-01
DAV:  11    -0.586147470064E+03   -0.23757E-05   -0.24208E-05  4876   0.236E-02
   1 F= -.58614747E+03 E0= -.58614747E+03  d E =-.635588E-33
```

This is critic2's table, with the atoms in order of atomic number. Volumes are in bohr³, each of 0.14818 Å³. The last column has the valence electrons in each basin, and the columns cp, ncp and mult, which label the sites, aren't used. Nor are Pop and Lap, the sums of the whole density and its Laplacian, which the cusps spoil.

```
* Integrated atomic properties
# Integrable properties 1 to 4
# Id   cp   ncp   Name  Z   mult     Volume            Pop             Lap          electrons
  1    1    1      H    1   --   3.87431902E+01  1.29551045E+00  1.35095193E-01  1.29064761E+00
  2    2    2      H    1   --   4.68902942E+01  1.30058997E+00  1.56053829E-01  1.29645070E+00
  3    3    3      H    1   --   3.33158736E+01  1.17830942E+00  2.34474665E-01  1.17746354E+00
  4    4    4      H    1   --   3.53376077E+01  1.41164716E+00  1.02731323E-01  1.40450933E+00
  5    5    5      H    1   --   3.37051516E+01  1.40619437E+00 -8.80221733E-01  1.40106073E+00
  6    6    6      H    1   --   3.68700989E+01  1.39316674E+00 -4.48396758E-01  1.38655510E+00
  7    7    7      H    1   --   3.41946892E+01  1.38674375E+00  4.73632430E-01  1.37940412E+00
  8    8    8      H    1   --   2.84917485E+01  1.24504466E+00 -7.42222117E-02  1.24414871E+00
  9    9    9      H    1   --   3.56748258E+01  1.32880575E+00 -8.61936230E-01  1.32421823E+00
  10   10   10     H    1   --   3.36839526E+01  1.26014448E+00  2.58150096E+00  1.25935101E+00
  11   11   11     H    1   --   4.97870812E+01  1.33279093E+00 -1.46117146E-02  1.32852736E+00
  12   12   12     H    1   --   3.42090954E+01  1.33762424E+00  2.56940256E-01  1.33131614E+00
  13   13   13     H    1   --   3.32168943E+01  1.39034328E+00  1.39787659E-02  1.38569184E+00
  14   14   14     H    1   --   3.51438553E+01  1.37693914E+00 -1.15489991E+00  1.37085721E+00
  15   15   15     H    1   --   3.71314113E+01  1.37016346E+00  1.92469202E-01  1.36517197E+00
  16   16   16     H    1   --   3.34390549E+01  1.32557373E+00  1.61375213E-01  1.31994161E+00
  17   17   17     H    1   --   3.94972462E+01  1.22310209E+00 -5.78340083E+00  1.21890693E+00
  18   18   18     H    1   --   3.29817750E+01  1.35554241E+00  4.15452233E-01  1.35302469E+00
  19   19   19     H    1   --   3.41123455E+01  1.38601416E+00 -1.54023143E-02  1.38295564E+00
  20   20   20     H    1   --   3.22843799E+01  1.29882676E+00 -8.54019217E-01  1.29614648E+00
  21   21   21     H    1   --   4.07150838E+01  1.24387218E+00 -4.46710151E-01  1.24023942E+00
  22   22   22     H    1   --   3.84223053E+01  1.39266072E+00  5.58966961E-03  1.38706929E+00
  23   23   23     H    1   --   4.06094136E+01  1.31698355E+00 -3.63874527E-01  1.31219188E+00
  24   24   24     H    1   --   3.62268686E+01  1.39943993E+00  6.90406884E-02  1.39270625E+00
  25   25   25     H    1   --   3.34572863E+01  1.31410639E+00  2.93697680E-01  1.30799879E+00
  26   26   26     H    1   --   3.44231849E+01  1.38670789E+00 -3.52591080E-01  1.38230731E+00
  27   27   27     H    1   --   3.30407286E+01  1.34772827E+00 -2.13944349E+00  1.34138961E+00
  28   28   28     H    1   --   3.40440683E+01  1.33576626E+00  3.43574894E-01  1.33151341E+00
  29   29   29     H    1   --   2.82715773E+01  1.37150881E+00  6.07639285E-01  1.36706857E+00
  30   30   30     H    1   --   3.48729686E+01  1.37269685E+00 -8.41174048E-01  1.36613109E+00
  31   31   31     H    1   --   4.78161691E+01  1.33104358E+00  9.71322128E-02  1.32654789E+00
  32   32   32     H    1   --   3.72950891E+01  1.37522855E+00  1.44616589E+00  1.36946372E+00
  33   33   33     H    1   --   3.89214940E+01  1.41964414E+00 -1.37501615E+00  1.41325083E+00
  34   34   34     H    1   --   3.28048299E+01  1.29177041E+00 -2.45462726E-01  1.28725050E+00
  35   35   35     H    1   --   3.91353575E+01  1.28627572E+00 -1.65883315E-01  1.28257736E+00
  36   36   36     H    1   --   5.12191736E+01  1.31121950E+00  4.70933078E-01  1.30751661E+00
  37   37   37     Ho   67  --   9.86955069E+01  6.15843922E+01 -1.13662847E+00  7.12350369E+00
  38   38   38     Ho   67  --   9.85045901E+01  6.52493876E+01  3.81233477E+00  7.13121345E+00
  39   39   39     Ho   67  --   1.00012273E+02  6.54624879E+01  7.91098157E+00  7.08178565E+00
  40   40   40     Ho   67  --   9.90416553E+01  6.31169206E+01  8.91548985E-01  7.07201653E+00
  41   41   41     Re   75  --   9.78997135E+01  6.83703006E+01 -3.70865405E+00  1.41462108E+01
  42   42   42     Re   75  --   1.05857366E+02  6.93729474E+01 -1.99649768E+00  1.44576861E+01
  43   43   43     Re   75  --   1.03725717E+02  7.19951006E+01 -2.51585520E+00  1.43199801E+01
  44   44   44     Re   75  --   1.02501491E+02  7.32253748E+01  1.55249743E+00  1.43868552E+01
  45   45   45     Re   75  --   9.75951709E+01  7.13552298E+01 -7.07484009E-01  1.41207212E+01
  46   46   46     Re   75  --   1.01643139E+02  7.24630687E+01  3.85754559E+00  1.42284556E+01
------------------------------------------------------------------------------------------------
  Sum                            2.32546279E+03  7.30294940E+02  9.77173897E-12  1.62000000E+02
```

critic2 took 4.6 s, reading the grids included, with 16 threads (Intel(R) Xeon(R) Processor).

The basins hold 162.000 of the cell's 162 valence electrons, and fill 344.60 of its 344.60 Å³. An atom's charge is the valence count that the calculation gives it, less the electrons N in its basin. Its radius is that of a sphere of the basin's volume.

| Site | Atoms | Fractional position | Valence | N | Charge (e) | Volume (Å³) | Radius (Å) |
| --- | --- | --- | --- | --- | --- | --- | --- |
| Ho1 | 1 | 0.481 0.229 0.954 | 9 | 7.123 | +1.877 | 14.63 | 1.52 |
| Ho2 | 1 | 0.137 0.555 0.794 | 9 | 7.131 | +1.869 | 14.60 | 1.52 |
| Ho3 | 1 | 0.461 0.225 0.480 | 9 | 7.082 | +1.918 | 14.82 | 1.52 |
| Ho4 | 1 | 0.124 0.568 0.316 | 9 | 7.072 | +1.928 | 14.68 | 1.52 |
| Re1 | 1 | 0.688 0.613 0.066 | 15 | 14.146 | +0.854 | 14.51 | 1.51 |
| Re2 | 1 | 0.967 0.167 0.711 | 15 | 14.458 | +0.542 | 15.69 | 1.55 |
| Re3 | 1 | 0.389 0.895 0.568 | 15 | 14.320 | +0.680 | 15.37 | 1.54 |
| Re4 | 1 | 0.678 0.614 0.577 | 15 | 14.387 | +0.613 | 15.19 | 1.54 |
| Re5 | 1 | 0.972 0.184 0.210 | 15 | 14.121 | +0.879 | 14.46 | 1.51 |
| Re6 | 1 | 0.671 0.889 0.882 | 15 | 14.229 | +0.771 | 15.06 | 1.53 |
| H1 | 1 | 0.027 0.694 0.020 | 1 | 1.291 | -0.291 | 5.74 | 1.11 |
| H2 | 1 | 0.926 0.747 0.218 | 1 | 1.296 | -0.296 | 6.95 | 1.18 |
| H3 | 1 | 0.012 0.915 0.955 | 1 | 1.177 | -0.177 | 4.94 | 1.06 |
| H4 | 1 | 0.701 0.266 0.740 | 1 | 1.405 | -0.405 | 5.24 | 1.08 |
| H5 | 1 | 0.179 0.045 0.586 | 1 | 1.401 | -0.401 | 4.99 | 1.06 |
| H6 | 1 | 0.327 0.516 0.999 | 1 | 1.387 | -0.387 | 5.46 | 1.09 |
| H7 | 1 | 0.310 0.299 0.737 | 1 | 1.379 | -0.379 | 5.07 | 1.07 |
| H8 | 1 | 0.766 0.954 0.596 | 1 | 1.244 | -0.244 | 4.22 | 1.00 |
| H9 | 1 | 0.574 0.492 0.178 | 1 | 1.324 | -0.324 | 5.29 | 1.08 |
| H10 | 1 | 0.683 0.818 0.043 | 1 | 1.259 | -0.259 | 4.99 | 1.06 |
| H11 | 1 | 0.488 0.713 0.193 | 1 | 1.329 | -0.329 | 7.38 | 1.21 |
| H12 | 1 | 0.896 0.484 0.070 | 1 | 1.331 | -0.331 | 5.07 | 1.07 |
| H13 | 1 | 0.442 0.978 0.788 | 1 | 1.386 | -0.386 | 4.92 | 1.06 |
| H14 | 1 | 0.669 0.502 0.883 | 1 | 1.371 | -0.371 | 5.21 | 1.08 |
| H15 | 1 | 0.066 0.293 0.084 | 1 | 1.365 | -0.365 | 5.50 | 1.10 |
| H16 | 1 | 0.030 0.292 0.887 | 1 | 1.320 | -0.320 | 4.96 | 1.06 |
| H17 | 1 | 0.547 0.967 0.434 | 1 | 1.219 | -0.219 | 5.85 | 1.12 |
| H18 | 1 | 0.994 0.028 0.823 | 1 | 1.353 | -0.353 | 4.89 | 1.05 |
| H19 | 1 | 0.028 0.751 0.554 | 1 | 1.383 | -0.383 | 5.05 | 1.06 |
| H20 | 1 | 0.874 0.760 0.766 | 1 | 1.296 | -0.296 | 4.78 | 1.05 |
| H21 | 1 | 0.182 0.858 0.406 | 1 | 1.240 | -0.240 | 6.03 | 1.13 |
| H22 | 1 | 0.721 0.295 0.207 | 1 | 1.387 | -0.387 | 5.69 | 1.11 |
| H23 | 1 | 0.237 0.106 0.122 | 1 | 1.312 | -0.312 | 6.02 | 1.13 |
| H24 | 1 | 0.321 0.496 0.546 | 1 | 1.393 | -0.393 | 5.37 | 1.09 |
| H25 | 1 | 0.299 0.318 0.284 | 1 | 1.308 | -0.308 | 4.96 | 1.06 |
| H26 | 1 | 0.672 0.051 0.048 | 1 | 1.382 | -0.382 | 5.10 | 1.07 |
| H27 | 1 | 0.636 0.490 0.689 | 1 | 1.341 | -0.341 | 4.90 | 1.05 |
| H28 | 1 | 0.549 0.751 0.460 | 1 | 1.331 | -0.331 | 5.04 | 1.06 |
| H29 | 1 | 0.462 0.748 0.710 | 1 | 1.367 | -0.367 | 4.19 | 1.00 |
| H30 | 1 | 0.906 0.491 0.537 | 1 | 1.366 | -0.366 | 5.17 | 1.07 |
| H31 | 1 | 0.677 0.081 0.283 | 1 | 1.327 | -0.327 | 7.09 | 1.19 |
| H32 | 1 | 0.633 0.527 0.388 | 1 | 1.369 | -0.369 | 5.53 | 1.10 |
| H33 | 1 | 0.978 0.256 0.567 | 1 | 1.413 | -0.413 | 5.77 | 1.11 |
| H34 | 1 | 0.988 0.288 0.389 | 1 | 1.287 | -0.287 | 4.86 | 1.05 |
| H35 | 1 | 0.337 0.835 0.942 | 1 | 1.283 | -0.283 | 5.80 | 1.11 |
| H36 | 1 | 0.076 0.042 0.282 | 1 | 1.308 | -0.308 | 7.59 | 1.22 |

For an error bar the charges were found again in r²SCAN with lighter settings: 500 eV, a 3×2×2 mesh, a grid of 60×108×120 points and no rVV10.

```
* Integrated atomic properties
# Integrable properties 1 to 4
# Id   cp   ncp   Name  Z   mult     Volume            Pop             Lap          electrons
  1    1    1      H    1   --   3.86273592E+01  1.29172177E+00  9.26098543E-02  1.28635807E+00
  2    2    2      H    1   --   4.67338339E+01  1.29485661E+00 -1.08769994E-01  1.29015754E+00
  3    3    3      H    1   --   3.32544225E+01  1.17676759E+00 -4.41245159E-01  1.17529952E+00
  4    4    4      H    1   --   3.52151858E+01  1.40628205E+00 -4.82845894E-02  1.39872063E+00
  5    5    5      H    1   --   3.34601133E+01  1.39371931E+00 -5.56231674E-02  1.38809332E+00
  6    6    6      H    1   --   3.67110435E+01  1.38704912E+00 -3.99486983E-01  1.38004068E+00
  7    7    7      H    1   --   3.40707497E+01  1.38117472E+00 -8.95280279E-01  1.37345225E+00
  8    8    8      H    1   --   2.82626405E+01  1.23351287E+00 -2.00410078E-01  1.23199256E+00
  9    9    9      H    1   --   3.55809324E+01  1.32547375E+00  6.01183914E-02  1.32046180E+00
  10   10   10     H    1   --   3.34093037E+01  1.24809867E+00 -9.02029224E+00  1.24661372E+00
  11   11   11     H    1   --   4.95668025E+01  1.32792036E+00 -1.97852688E-01  1.32312428E+00
  12   12   12     H    1   --   3.41559521E+01  1.33515425E+00 -4.32510248E+00  1.32839341E+00
  13   13   13     H    1   --   3.30370880E+01  1.38037177E+00  4.57187478E-01  1.37531678E+00
  14   14   14     H    1   --   3.50215746E+01  1.37211807E+00 -3.83817276E+00  1.36562794E+00
  15   15   15     H    1   --   3.70044640E+01  1.36620490E+00 -1.10776373E-01  1.36077362E+00
  16   16   16     H    1   --   3.33187769E+01  1.32151183E+00  1.01431911E+00  1.31542620E+00
  17   17   17     H    1   --   3.94348819E+01  1.22188519E+00 -1.52746014E+00  1.21713242E+00
  18   18   18     H    1   --   3.27261124E+01  1.34230332E+00  2.03939931E+00  1.33923198E+00
  19   19   19     H    1   --   3.38321153E+01  1.37224715E+00  8.61973950E-04  1.36871426E+00
  20   20   20     H    1   --   3.20452472E+01  1.28717665E+00  2.51264335E-01  1.28402363E+00
  21   21   21     H    1   --   4.06210643E+01  1.24038002E+00  6.16136741E-01  1.23621678E+00
  22   22   22     H    1   --   3.83165638E+01  1.38771858E+00 -4.65095580E-01  1.38173498E+00
  23   23   23     H    1   --   4.04266434E+01  1.31241254E+00 -2.52252072E-01  1.30709418E+00
  24   24   24     H    1   --   3.60534592E+01  1.39220361E+00 -3.38976691E-01  1.38513625E+00
  25   25   25     H    1   --   3.33455212E+01  1.30939620E+00  6.37305118E-02  1.30286741E+00
  26   26   26     H    1   --   3.42048726E+01  1.37499594E+00 -7.40185319E-01  1.36998260E+00
  27   27   27     H    1   --   3.29592829E+01  1.34480721E+00  1.08706903E-01  1.33803107E+00
  28   28   28     H    1   --   3.38362956E+01  1.32561208E+00  6.66078784E-02  1.32081301E+00
  29   29   29     H    1   --   2.81149518E+01  1.36039105E+00  1.86306933E+00  1.35553548E+00
  30   30   30     H    1   --   3.47765365E+01  1.36802839E+00  8.91419722E-01  1.36107802E+00
  31   31   31     H    1   --   4.76549653E+01  1.32649183E+00  3.76199349E-02  1.32146153E+00
  32   32   32     H    1   --   3.70695477E+01  1.36844921E+00  4.77298429E-01  1.36229470E+00
  33   33   33     H    1   --   3.87159835E+01  1.41327477E+00 -2.61107248E+00  1.40650428E+00
  34   34   34     H    1   --   3.27042410E+01  1.28851169E+00  9.57360859E-01  1.28360075E+00
  35   35   35     H    1   --   3.90214317E+01  1.28268688E+00  2.82711510E-01  1.27831653E+00
  36   36   36     H    1   --   5.10789833E+01  1.30626874E+00 -6.90201165E-01  1.30200750E+00
  37   37   37     Ho   67  --   9.87048074E+01  6.20177361E+01  1.07097583E+00  7.12199883E+00
  38   38   38     Ho   67  --   9.85534802E+01  6.40807131E+01 -1.38714262E+00  7.13041370E+00
  39   39   39     Ho   67  --   1.00077350E+02  5.92491806E+01  1.22064954E+00  7.08143341E+00
  40   40   40     Ho   67  --   9.90986310E+01  6.15692183E+01 -1.34563531E+00  7.07179370E+00
  41   41   41     Re   75  --   9.89230956E+01  7.69875486E+01  1.05446341E+01  1.21879898E+01
  42   42   42     Re   75  --   1.06699299E+02  7.83526429E+01  2.60456791E+00  1.25003944E+01
  43   43   43     Re   75  --   1.04593251E+02  6.84562452E+01 -4.08826134E+00  1.23577796E+01
  44   44   44     Re   75  --   1.03310720E+02  6.97667203E+01  2.80383629E+00  1.24308647E+01
  45   45   45     Re   75  --   9.85293861E+01  7.06079135E+01  1.58340238E+00  1.21605404E+01
  46   46   46     Re   75  --   1.02603830E+02  7.89320184E+01  3.97909117E+00  1.22751632E+01
------------------------------------------------------------------------------------------------
  Sum                            2.32546279E+03  7.37887116E+02 -1.43680623E-11  1.50000001E+02
```

critic2 took 2.2 s, reading the grids included, with 16 threads (AMD EPYC).

Then they were found with those settings in the hybrid HSE06.

```
       N       E                     dE             d eps       ncg     rms          rms(c)
DAV:   1    -0.256283472042E+03   -0.25628E+03   -0.42011E+00  3120   0.119E+01    0.314E+00
DAV:   2    -0.256312903794E+03   -0.29432E-01   -0.30003E-01  3360   0.430E+00    0.329E+00
DAV:   3    -0.256304137883E+03    0.87659E-02   -0.25724E-02  3360   0.182E+00    0.315E+00
DAV:   4    -0.256299657229E+03    0.44807E-02   -0.56588E-03  2535   0.720E-01    0.280E+00
DAV:   5    -0.256297104684E+03    0.25525E-02   -0.19428E-03  1950   0.408E-01    0.232E+00
DAV:   6    -0.256295737776E+03    0.13669E-02   -0.14386E-03  1875   0.314E-01    0.181E+00
DAV:   7    -0.256295089430E+03    0.64835E-03   -0.11716E-03  1500   0.353E-01    0.138E+00
DAV:   8    -0.256294753214E+03    0.33622E-03   -0.48899E-04  1245   0.324E-01    0.112E+00
DAV:   9    -0.256294597693E+03    0.15552E-03   -0.53664E-04  1200   0.330E-01    0.821E-01
DAV:  10    -0.256294536839E+03    0.60855E-04   -0.50933E-04  1200   0.362E-01    0.690E-01
DAV:  11    -0.256294530764E+03    0.60743E-05   -0.50252E-04  1200   0.328E-01    0.519E-01
DAV:  12    -0.256294546528E+03   -0.15763E-04   -0.42589E-04  1200   0.336E-01    0.411E-01
DAV:  13    -0.256294571351E+03   -0.24823E-04   -0.36792E-04  1200   0.299E-01    0.325E-01
DAV:  14    -0.256294597469E+03   -0.26118E-04   -0.30739E-04  1200   0.281E-01
   1 F= -.25629460E+03 E0= -.25629460E+03  d E =-.545902E-28
```

```
* Integrated atomic properties
# Integrable properties 1 to 4
# Id   cp   ncp   Name  Z   mult     Volume            Pop             Lap          electrons
  1    1    1      H    1   --   3.83636681E+01  1.28459242E+00  3.43714603E-02  1.27944960E+00
  2    2    2      H    1   --   4.65226958E+01  1.28905374E+00 -1.18555564E-01  1.28463652E+00
  3    3    3      H    1   --   3.29900420E+01  1.16724198E+00 -5.36711284E-01  1.16596668E+00
  4    4    4      H    1   --   3.50756982E+01  1.40284300E+00 -1.42655240E-02  1.39529865E+00
  5    5    5      H    1   --   3.33145144E+01  1.38949312E+00 -6.47790947E-02  1.38390653E+00
  6    6    6      H    1   --   3.65208356E+01  1.38135854E+00 -4.34892053E-01  1.37440570E+00
  7    7    7      H    1   --   3.38886892E+01  1.37573419E+00 -8.32495550E-01  1.36804865E+00
  8    8    8      H    1   --   2.79533315E+01  1.22473249E+00 -1.20896478E-01  1.22337916E+00
  9    9    9      H    1   --   3.54096097E+01  1.31983431E+00  2.94595531E-01  1.31488426E+00
  10   10   10     H    1   --   3.31883673E+01  1.24271789E+00 -8.02546207E+00  1.24141043E+00
  11   11   11     H    1   --   4.92403739E+01  1.32074537E+00 -1.96552024E-01  1.31621156E+00
  12   12   12     H    1   --   3.39494256E+01  1.32853579E+00 -3.91054937E+00  1.32187183E+00
  13   13   13     H    1   --   3.26174569E+01  1.36634288E+00  6.68482702E-01  1.36133424E+00
  14   14   14     H    1   --   3.47915599E+01  1.36516993E+00 -4.79821432E+00  1.35875239E+00
  15   15   15     H    1   --   3.67983391E+01  1.36026287E+00 -1.26370313E-01  1.35490504E+00
  16   16   16     H    1   --   3.31603996E+01  1.31661321E+00  8.38353531E-01  1.31061175E+00
  17   17   17     H    1   --   3.92042122E+01  1.21577825E+00 -1.56807194E+00  1.21118048E+00
  18   18   18     H    1   --   3.24636578E+01  1.33483365E+00  1.94310437E+00  1.33185601E+00
  19   19   19     H    1   --   3.36805432E+01  1.36921548E+00 -3.99662835E-03  1.36570004E+00
  20   20   20     H    1   --   3.15268219E+01  1.27013671E+00  2.83949988E-01  1.26714040E+00
  21   21   21     H    1   --   4.04555529E+01  1.23551096E+00  5.95044809E-01  1.23146947E+00
  22   22   22     H    1   --   3.81116420E+01  1.38172203E+00 -6.09787610E-01  1.37578609E+00
  23   23   23     H    1   --   4.01973482E+01  1.30640762E+00 -2.33601160E-01  1.30131314E+00
  24   24   24     H    1   --   3.58536512E+01  1.38729183E+00 -3.39238033E-01  1.38024237E+00
  25   25   25     H    1   --   3.31577294E+01  1.30286177E+00  7.80870175E-02  1.29641557E+00
  26   26   26     H    1   --   3.40419007E+01  1.36990888E+00 -6.63727837E-01  1.36497771E+00
  27   27   27     H    1   --   3.28152252E+01  1.34023670E+00  7.22268407E-01  1.33349892E+00
  28   28   28     H    1   --   3.35641314E+01  1.31798662E+00  7.53180061E-02  1.31329462E+00
  29   29   29     H    1   --   2.76116129E+01  1.33808007E+00  1.58200269E+00  1.33335574E+00
  30   30   30     H    1   --   3.46246558E+01  1.36289688E+00  9.46900929E-01  1.35596481E+00
  31   31   31     H    1   --   4.74154995E+01  1.32095596E+00  4.60825453E-02  1.31616224E+00
  32   32   32     H    1   --   3.69296245E+01  1.36383328E+00  2.18350479E-01  1.35769033E+00
  33   33   33     H    1   --   3.85446017E+01  1.40953675E+00 -2.53475763E+00  1.40275801E+00
  34   34   34     H    1   --   3.25401329E+01  1.28242175E+00  8.90477176E-01  1.27755661E+00
  35   35   35     H    1   --   3.88555560E+01  1.27849498E+00  4.48406079E-01  1.27427602E+00
  36   36   36     H    1   --   5.08107671E+01  1.29971512E+00 -6.83695372E-01  1.29578513E+00
  37   37   37     Ho   67  --   9.87336085E+01  6.20118525E+01  9.55140218E-01  7.11568129E+00
  38   38   38     Ho   67  --   9.85524627E+01  6.40742963E+01 -1.58443365E+00  7.12359099E+00
  39   39   39     Ho   67  --   1.00106755E+02  5.92427470E+01  1.25434983E+00  7.07444766E+00
  40   40   40     Ho   67  --   9.91291149E+01  6.15634823E+01 -1.26780518E+00  7.06559739E+00
  41   41   41     Re   75  --   1.00438193E+02  7.70339768E+01  9.56562975E+00  1.22339433E+01
  42   42   42     Re   75  --   1.07802917E+02  7.83904191E+01  2.78306078E+00  1.25377235E+01
  43   43   43     Re   75  --   1.05949556E+02  6.85019633E+01 -3.87688529E+00  1.24036487E+01
  44   44   44     Re   75  --   1.04623480E+02  6.98119564E+01  2.95716722E+00  1.24757553E+01
  45   45   45     Re   75  --   1.00038978E+02  7.06549435E+01  1.51725780E+00  1.22070092E+01
  46   46   46     Re   75  --   1.03897854E+02  7.89783263E+01  3.84734265E+00  1.23211073E+01
------------------------------------------------------------------------------------------------
  Sum                            2.32546279E+03  7.37887061E+02 -1.33817402E-11  1.50000001E+02
```

The error bar is the root of the sum of the squares of the two changes in each element's mean. It covers the settings and the choice between these two functionals, and not the choice of how to divide space.

| Element | First run (e) | Lighter settings (e) | HSE06 (e) | ± |
| --- | --- | --- | --- | --- |
| Ho | +1.898 | +1.899 | +1.905 | 0.007 |
| Re | +0.723 | +0.681 | +0.637 | 0.061 |
| H | -0.331 | -0.324 | -0.318 | 0.010 |

Hirshfeld's rule divides space otherwise. It shares the density at each point among the atoms in proportion to their free, neutral densities, and usually gives smaller charges. Here it was applied to the smooth valence density of the first run.

```
* Integrated atomic properties
# Integrable properties 1 to 4
# Id   cp   ncp   Name  Z   mult     Volume            Pop             Lap          electrons
  1    1    1      H    1   --   2.87802274E+01  1.06719673E+00  3.37303793E-01  1.04988976E+00
  2    2    2      H    1   --   3.37887979E+01  1.07241505E+00  2.73420395E-01  1.05783047E+00
  3    3    3      H    1   --   2.74669487E+01  1.03779186E+00  3.66634611E-01  1.02678097E+00
  4    4    4      H    1   --   2.43282490E+01  1.10666276E+00  3.42505836E-01  1.08450802E+00
  5    5    5      H    1   --   2.27881819E+01  1.09135636E+00  4.32026235E-01  1.07126394E+00
  6    6    6      H    1   --   2.56232755E+01  1.10025391E+00  3.02417486E-01  1.07921185E+00
  7    7    7      H    1   --   2.40206468E+01  1.10113462E+00  3.46899975E-01  1.07822161E+00
  8    8    8      H    1   --   2.25326719E+01  1.04874649E+00  5.36640159E-01  1.03469739E+00
  9    9    9      H    1   --   2.55523490E+01  1.07717616E+00  3.28623994E-01  1.05915242E+00
  10   10   10     H    1   --   2.61260645E+01  1.04424702E+00  4.67004506E-01  1.03198563E+00
  11   11   11     H    1   --   3.41352873E+01  1.06941393E+00  2.34152872E-01  1.05472677E+00
  12   12   12     H    1   --   2.47117396E+01  1.08302761E+00  3.74707421E-01  1.06164341E+00
  13   13   13     H    1   --   2.30114215E+01  1.08373115E+00  3.87104171E-01  1.06511409E+00
  14   14   14     H    1   --   2.44932984E+01  1.09153703E+00  3.07790901E-01  1.07127675E+00
  15   15   15     H    1   --   2.55449183E+01  1.08330092E+00  2.81838322E-01  1.06534047E+00
  16   16   16     H    1   --   2.44024977E+01  1.08622595E+00  3.73859058E-01  1.06542938E+00
  17   17   17     H    1   --   3.05811958E+01  1.05392739E+00  4.26391611E-01  1.03660969E+00
  18   18   18     H    1   --   2.32087830E+01  1.07083815E+00  3.84780722E-01  1.05591193E+00
  19   19   19     H    1   --   2.29933191E+01  1.08440765E+00  3.86611984E-01  1.06785329E+00
  20   20   20     H    1   --   2.35498320E+01  1.06395852E+00  4.06560905E-01  1.04876228E+00
  21   21   21     H    1   --   3.09288088E+01  1.05939110E+00  3.63090576E-01  1.04322587E+00
  22   22   22     H    1   --   2.62952038E+01  1.09220383E+00  2.68153688E-01  1.07384923E+00
  23   23   23     H    1   --   2.96636819E+01  1.07274292E+00  3.09600071E-01  1.05589011E+00
  24   24   24     H    1   --   2.48559332E+01  1.09981777E+00  3.06005409E-01  1.07893429E+00
  25   25   25     H    1   --   2.49412862E+01  1.08459968E+00  3.81655358E-01  1.06337053E+00
  26   26   26     H    1   --   2.43334508E+01  1.08341485E+00  3.88428842E-01  1.06542053E+00
  27   27   27     H    1   --   2.37856573E+01  1.08922438E+00  3.86706684E-01  1.06738268E+00
  28   28   28     H    1   --   2.48375012E+01  1.06963007E+00  4.53805318E-01  1.05143637E+00
  29   29   29     H    1   --   2.00721828E+01  1.07540305E+00  4.97642689E-01  1.05580269E+00
  30   30   30     H    1   --   2.45031314E+01  1.09451193E+00  3.55378482E-01  1.07297489E+00
  31   31   31     H    1   --   3.32692641E+01  1.07214740E+00  2.48690158E-01  1.05679576E+00
  32   32   32     H    1   --   2.57528972E+01  1.09088218E+00  3.02223721E-01  1.07174439E+00
  33   33   33     H    1   --   2.56852296E+01  1.09893012E+00  2.76850324E-01  1.07936460E+00
  34   34   34     H    1   --   2.45253635E+01  1.07467729E+00  3.78475444E-01  1.05557377E+00
  35   35   35     H    1   --   2.89050578E+01  1.06978447E+00  3.33074670E-01  1.05427282E+00
  36   36   36     H    1   --   3.55647107E+01  1.06908764E+00  2.59460398E-01  1.05556280E+00
  37   37   37     Ho   67  --   1.46199995E+02  6.28475176E+01  6.30049471E-01  8.44958606E+00
  38   38   38     Ho   67  --   1.45423117E+02  6.65116069E+01  5.80797683E-01  8.45618435E+00
  39   39   39     Ho   67  --   1.53749957E+02  6.67227256E+01  6.30813195E-01  8.40250683E+00
  40   40   40     Ho   67  --   1.53053481E+02  6.43828579E+01  6.47253677E-01  8.39988217E+00
  41   41   41     Re   75  --   1.34258062E+02  6.92207007E+01 -2.84929609E+00  1.50402972E+01
  42   42   42     Re   75  --   1.27835498E+02  6.99440792E+01 -2.42490508E+00  1.50594316E+01
  43   43   43     Re   75  --   1.29831518E+02  7.26156735E+01 -2.34569221E+00  1.49785807E+01
  44   44   44     Re   75  --   1.25960828E+02  7.38478763E+01 -2.45474194E+00  1.50410755E+01
  45   45   45     Re   75  --   1.35267812E+02  7.22187970E+01 -2.80569781E+00  1.50278868E+01
  46   46   46     Re   75  --   1.28323460E+02  7.31693074E+01 -2.41509769E+00  1.49767571E+01
------------------------------------------------------------------------------------------------
  Sum                            2.32546279E+03  7.30294940E+02  1.19910748E-10  1.62000000E+02
```

critic2 took 17.7 s, reading the grids included, with 16 threads (Intel(R) Xeon(R) Processor).

| Element | Valence | Mean N | Hirshfeld charge (e) | Bader charge (e) |
| --- | --- | --- | --- | --- |
| Ho | 9 | 8.427 | +0.573 | +1.898 |
| Re | 15 | 15.021 | -0.021 | +0.723 |
| H | 1 | 1.060 | -0.060 | -0.331 |

The nominal charges are oxidation states that were assumed with the composition, and not calculated, so they need not be this structure's. Against them the mean Bader charges are Ho +1.90 for +3 (63%), Re +0.72 for +4 (18%) and H -0.33 for -1 (33%).

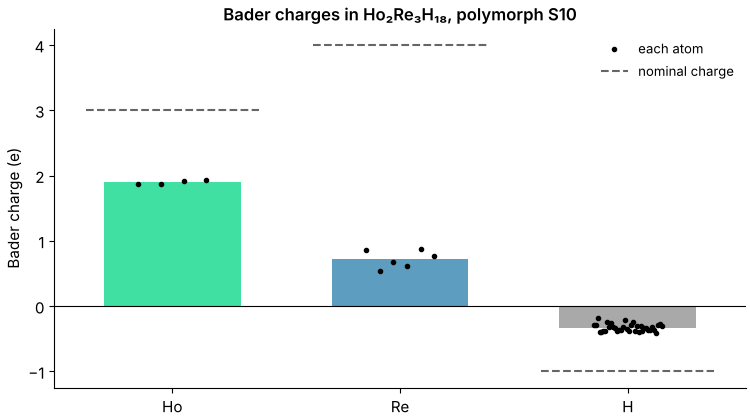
The Bader charge of each atom (dots) and each element's mean (bars), with the assumed nominal charges (dashed).

Neighbours are pairs with no third atom in the sphere that they span, and within 1.2 times either atom's nearest distance, with each distance scaled by the two covalent radii. A contact with under a fifth of the density of the densest one between the same elements is left out, as is one whose line dips twice. Along each pair's straight line the density of all electrons was interpolated, and its least value found. That lies close to the bond critical point of an unbent bond. It is low where closed shells touch, and higher where electrons are shared. Its place divides the distance into two radii.

| Pair | Distance (Å) | In the cell | Least density (e/Å³) | First radius (Å) | Second radius (Å) |
| --- | --- | --- | --- | --- | --- |
| Re3–H17 | 1.642 | 1 | 0.982 | 1.10 | 0.54 |
| Re5–H34 | 1.645 | 1 | 0.965 | 1.10 | 0.54 |
| Re6–H3 | 1.649 | 1 | 1.014 | 1.12 | 0.53 |
| Re4–H27 | 1.655 | 1 | 0.925 | 1.09 | 0.56 |
| Re1–H12 | 1.657 | 1 | 0.929 | 1.11 | 0.55 |
| Re2–H16 | 1.657 | 1 | 0.921 | 1.09 | 0.56 |
| Re5–H25 | 1.658 | 1 | 0.918 | 1.09 | 0.56 |
| Re1–H9 | 1.666 | 1 | 0.913 | 1.12 | 0.55 |
| Re3–H21 | 1.666 | 1 | 0.930 | 1.12 | 0.55 |
| Re4–H30 | 1.670 | 1 | 0.875 | 1.10 | 0.57 |
| Re6–H35 | 1.673 | 1 | 0.923 | 1.12 | 0.55 |
| Re2–H4 | 1.674 | 1 | 0.859 | 1.10 | 0.57 |
| Re1–H1 | 1.679 | 1 | 0.910 | 1.12 | 0.55 |
| Re2–H7 | 1.679 | 1 | 0.850 | 1.11 | 0.57 |
| Re5–H23 | 1.685 | 1 | 0.889 | 1.11 | 0.57 |
| Re4–H32 | 1.686 | 1 | 0.846 | 1.11 | 0.57 |
| Re1–H14 | 1.688 | 1 | 0.856 | 1.11 | 0.57 |
| Re5–H15 | 1.690 | 1 | 0.865 | 1.12 | 0.57 |
| Re4–H24 | 1.691 | 1 | 0.821 | 1.10 | 0.59 |
| Re1–H6 | 1.692 | 1 | 0.843 | 1.12 | 0.58 |
| Re3–H8 | 1.696 | 1 | 0.848 | 1.14 | 0.56 |
| Re2–H33 | 1.698 | 1 | 0.807 | 1.10 | 0.59 |
| Re1–H2 | 1.705 | 1 | 0.832 | 1.13 | 0.58 |
| Re5–H22 | 1.705 | 1 | 0.818 | 1.13 | 0.58 |
| Re5–H36 | 1.706 | 1 | 0.831 | 1.13 | 0.58 |
| Re5–H31 | 1.707 | 1 | 0.850 | 1.13 | 0.58 |
| Re1–H11 | 1.710 | 1 | 0.846 | 1.13 | 0.58 |
| Re3–H28 | 1.712 | 1 | 0.771 | 1.13 | 0.58 |
| Re6–H10 | 1.761 | 1 | 0.710 | 1.16 | 0.60 |
| Re6–H26 | 1.768 | 1 | 0.646 | 1.13 | 0.64 |
| Re6–H29 | 1.792 | 1 | 0.650 | 1.16 | 0.63 |
| Re3–H5 | 1.793 | 1 | 0.605 | 1.17 | 0.63 |
| Re6–H13 | 1.795 | 1 | 0.670 | 1.17 | 0.63 |
| Re3–H19 | 1.800 | 1 | 0.584 | 1.15 | 0.65 |
| Re6–H20 | 1.800 | 1 | 0.662 | 1.19 | 0.61 |
| Re2–H18 | 1.802 | 1 | 0.613 | 1.15 | 0.65 |
| Re4–H19 | 1.812 | 1 | 0.570 | 1.16 | 0.65 |
| Re2–H5 | 1.833 | 1 | 0.570 | 1.17 | 0.66 |
| Re1–H10 | 1.836 | 1 | 0.577 | 1.19 | 0.64 |
| Re2–H8 | 1.836 | 1 | 0.613 | 1.19 | 0.64 |
| Re6–H18 | 1.870 | 1 | 0.525 | 1.20 | 0.67 |
| Re4–H20 | 1.893 | 1 | 0.530 | 1.21 | 0.68 |
| Re5–H26 | 1.908 | 1 | 0.471 | 1.20 | 0.71 |
| Re4–H29 | 1.945 | 1 | 0.459 | 1.24 | 0.70 |
| Re3–H13 | 1.951 | 1 | 0.473 | 1.25 | 0.70 |
| Re4–H28 | 1.985 | 1 | 0.445 | 1.25 | 0.73 |
| Re3–H29 | 2.126 | 1 | 0.362 | 1.34 | 0.79 |
| Ho2–H6 | 2.210 | 1 | 0.257 | 1.35 | 0.86 |
| Ho3–H5 | 2.232 | 1 | 0.252 | 1.34 | 0.89 |
| Ho1–H13 | 2.243 | 1 | 0.230 | 1.35 | 0.90 |
| Ho2–H1 | 2.259 | 1 | 0.229 | 1.36 | 0.90 |
| Ho2–H29 | 2.273 | 1 | 0.220 | 1.36 | 0.91 |
| Ho1–H23 | 2.285 | 1 | 0.215 | 1.37 | 0.91 |
| Ho3–H17 | 2.292 | 1 | 0.234 | 1.38 | 0.92 |
| Ho1–H26 | 2.296 | 1 | 0.221 | 1.35 | 0.94 |
| Ho4–H28 | 2.304 | 1 | 0.222 | 1.36 | 0.94 |
| Ho3–H31 | 2.318 | 1 | 0.203 | 1.37 | 0.95 |
| Ho1–H4 | 2.320 | 1 | 0.210 | 1.37 | 0.95 |
| Ho4–H12 | 2.326 | 1 | 0.202 | 1.37 | 0.95 |
| Ho2–H14 | 2.345 | 1 | 0.190 | 1.38 | 0.96 |
| Ho3–H25 | 2.345 | 1 | 0.198 | 1.38 | 0.96 |
| Ho4–H2 | 2.345 | 1 | 0.217 | 1.38 | 0.96 |
| Ho4–H21 | 2.351 | 1 | 0.220 | 1.39 | 0.96 |
| Ho2–H35 | 2.352 | 1 | 0.217 | 1.39 | 0.96 |
| Ho4–H11 | 2.357 | 1 | 0.185 | 1.39 | 0.97 |
| Ho2–H27 | 2.379 | 1 | 0.196 | 1.40 | 0.98 |
| Ho4–H32 | 2.380 | 1 | 0.188 | 1.40 | 0.98 |
| Ho1–H22 | 2.415 | 1 | 0.172 | 1.42 | 0.99 |
| Ho1–H7 | 2.416 | 1 | 0.191 | 1.40 | 1.01 |
| Ho3–H36 | 2.416 | 1 | 0.192 | 1.40 | 1.01 |
| Ho1–H16 | 2.419 | 1 | 0.186 | 1.40 | 1.02 |
| Ho1–H15 | 2.420 | 1 | 0.163 | 1.43 | 0.99 |
| Ho2–H30 | 2.433 | 1 | 0.182 | 1.41 | 1.02 |
| Ho2–H24 | 2.439 | 1 | 0.172 | 1.41 | 1.02 |
| Ho4–H25 | 2.440 | 1 | 0.185 | 1.42 | 1.02 |
| Ho3–H33 | 2.455 | 1 | 0.158 | 1.42 | 1.03 |
| Ho3–H7 | 2.461 | 1 | 0.158 | 1.43 | 1.03 |
| Ho4–H19 | 2.461 | 1 | 0.179 | 1.40 | 1.06 |
| Ho2–H20 | 2.466 | 1 | 0.154 | 1.43 | 1.04 |
| Ho2–H7 | 2.472 | 1 | 0.176 | 1.43 | 1.04 |
| Ho3–H33 | 2.480 | 1 | 0.160 | 1.44 | 1.04 |
| Ho1–H12 | 2.482 | 1 | 0.173 | 1.44 | 1.04 |
| Ho4–H30 | 2.484 | 1 | 0.151 | 1.44 | 1.04 |
| Ho3–H27 | 2.485 | 1 | 0.170 | 1.44 | 1.04 |
| Ho3–H24 | 2.510 | 1 | 0.165 | 1.43 | 1.08 |
| Ho3–H4 | 2.515 | 1 | 0.139 | 1.46 | 1.06 |
| Ho1–H18 | 2.519 | 1 | 0.153 | 1.46 | 1.06 |
| Ho4–H22 | 2.532 | 1 | 0.165 | 1.44 | 1.09 |
| Ho1–H9 | 2.550 | 1 | 0.160 | 1.45 | 1.10 |
| Ho1–H14 | 2.562 | 1 | 0.159 | 1.46 | 1.10 |
| Ho2–H16 | 2.566 | 1 | 0.155 | 1.46 | 1.10 |
| Ho4–H24 | 2.573 | 1 | 0.128 | 1.49 | 1.08 |
| Ho3–H34 | 2.578 | 1 | 0.137 | 1.47 | 1.11 |
| Ho3–H30 | 2.587 | 1 | 0.154 | 1.47 | 1.11 |
| Ho4–H32 | 2.589 | 1 | 0.127 | 1.48 | 1.11 |
| Ho3–H34 | 2.600 | 1 | 0.112 | 1.51 | 1.09 |
| Ho4–H34 | 2.608 | 1 | 0.153 | 1.49 | 1.12 |
| Ho1–H16 | 2.618 | 1 | 0.126 | 1.49 | 1.13 |
| Ho4–H9 | 2.632 | 1 | 0.106 | 1.50 | 1.13 |
| Ho4–H9 | 2.677 | 1 | 0.122 | 1.50 | 1.18 |
| Ho4–H15 | 2.679 | 1 | 0.140 | 1.50 | 1.18 |
| Ho1–H6 | 2.684 | 1 | 0.141 | 1.50 | 1.18 |

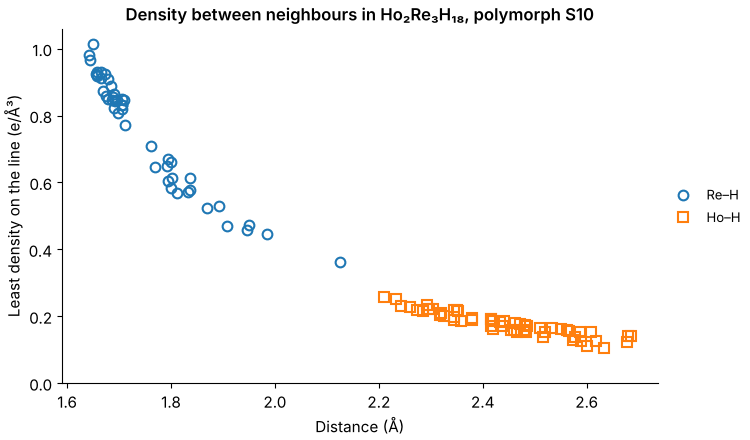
The least electron density on the straight line between each pair of neighbours, against their distance.

This is the density in e/Å³ along the densest contact of each pair of elements, against the share of the way from the first atom to the second.

| Share | Re–H, 1.65 Å | Ho–H, 2.21 Å |
| --- | --- | --- |
| 0.15 | 181 | 61.5 |
| 0.20 | 59.6 | 17.8 |
| 0.25 | 22.5 | 7.54 |
| 0.30 | 11.6 | 4.09 |
| 0.35 | 6.9 | 2.28 |
| 0.40 | 4.27 | 1.26 |
| 0.45 | 2.72 | 0.703 |
| 0.50 | 1.84 | 0.423 |
| 0.55 | 1.36 | 0.296 |
| 0.60 | 1.12 | 0.257 |
| 0.65 | 1.03 | 0.273 |
| 0.70 | 1.02 | 0.329 |
| 0.75 | 1.09 | 0.432 |
| 0.80 | 1.23 | 0.604 |
| 0.85 | 1.43 | 0.871 |

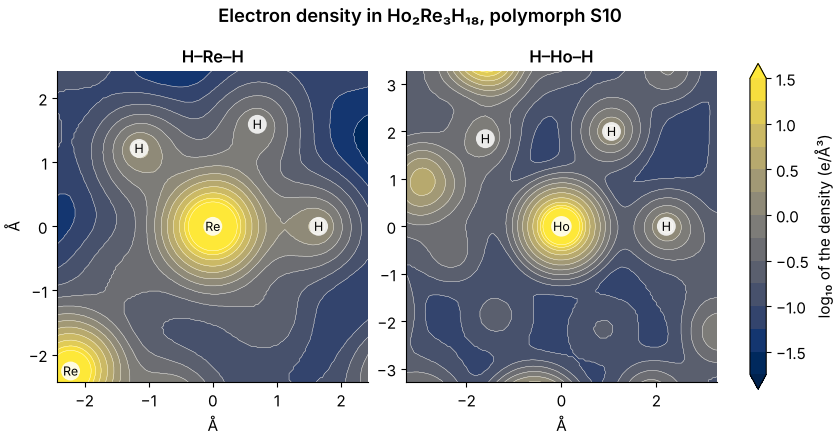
The density of all electrons in planes through H–Re–H and H–Ho–H, with contours a quarter of a decade apart. Atoms within 0.35 Å of a plane are labelled.

The electron localisation function, ELF, is near 1 where electrons pair, 0.5 in a uniform gas, and near 0 between closed shells. It was found from the smooth valence orbitals on a grid of 28×54×56 points, so it is only qualitative near a nucleus, and means nothing inside the cores. These are its values along the same lines.

| Share | Re–H | Ho–H |
| --- | --- | --- |
| 0.25 | 0.83 | 0.24 |
| 0.30 | 0.81 | 0.37 |
| 0.35 | 0.76 | 0.43 |
| 0.40 | 0.67 | 0.41 |
| 0.45 | 0.56 | 0.33 |
| 0.50 | 0.47 | 0.23 |
| 0.55 | 0.45 | 0.18 |
| 0.60 | 0.52 | 0.22 |
| 0.65 | 0.65 | 0.43 |
| 0.70 | 0.80 | 0.74 |
| 0.75 | 0.92 | 0.94 |

| Pair | Mean ELF where the density is least |
| --- | --- |
| Re–H | 0.50 |
| Ho–H | 0.15 |

Its maxima above 0.6 that lie over 0.45 Å from every nucleus mark bonding pairs, lone pairs, or the closed outer shell of an anion or a cation. One this close to a heavy atom can lie inside its core. In a void with almost no density the function is unreliable. Those over 0.5 Å beyond the nearest atom's covalent radius aren't listed. This is the highest beside each site.

| Nearest site | ELF | Fractional position | Distance (Å) | Next nearest | Its distance (Å) |
| --- | --- | --- | --- | --- | --- |
| Re4 | 0.85 | 0.643 0.556 0.554 | 0.47 | H24 | 1.46 |
| Re6 | 0.85 | 0.714 0.889 0.839 | 0.45 | H20 | 1.51 |
| Re2 | 0.84 | 0.893 0.167 0.679 | 0.45 | H4 | 1.42 |
| Re1 | 0.84 | 0.643 0.556 0.054 | 0.47 | H9 | 1.41 |

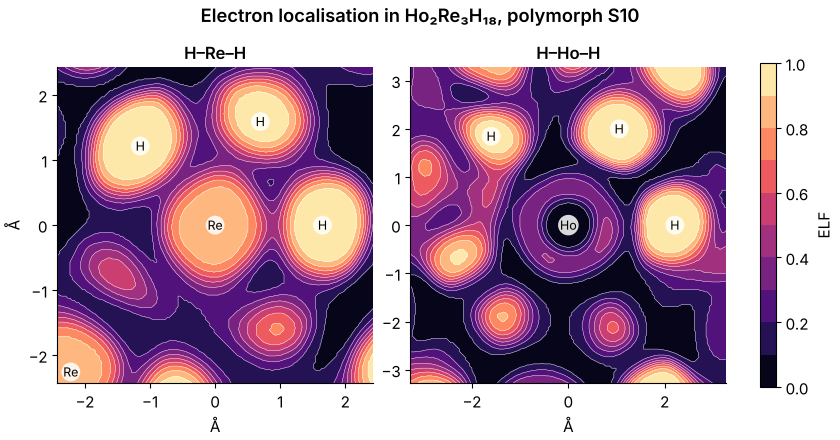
The electron localisation function of the valence electrons in planes through H–Re–H and H–Ho–H. Atoms within 0.35 Å of a plane are labelled, and values inside their cores mean nothing. Any specks or ragged edges where the density is low are numerical noise.

VASP averages an electron's electrostatic energy in the smooth density over a small sphere round each nucleus. Between atoms of one element, a lower energy tends to bind the core electrons more tightly. It isn't a core level, which also feels exchange and correlation, and the true shape of the atom's own shells inside its sphere. So calculated core levels can split by more or less. These are VASP's values in eV, with the atoms in order of atomic number.

```
 average (electrostatic) potential at core
       1 -32.1045       2 -31.3992       3 -31.8986       4 -32.4223       5 -32.8203
       6 -32.3033       7 -32.6439       8 -32.8386       9 -32.4891      10 -32.3184
      11 -31.6255      12 -32.7730      13 -32.6974      14 -32.4811      15 -32.3291
      16 -32.6591      17 -32.3041      18 -32.3996      19 -32.7081      20 -32.4627
      21 -32.0650      22 -32.0887      23 -32.0210      24 -32.4541      25 -32.7408
      26 -32.5919      27 -32.8458      28 -32.6582      29 -33.4407      30 -32.7054
      31 -31.7583      32 -32.3861      33 -32.2595      34 -32.8575      35 -31.8370
      36 -31.2619      37 -37.4123      38 -37.3935      39 -37.6478      40 -37.6571
      41 -99.8586      42 -99.6535      43 -99.6964      44 -99.8152      45 -99.8927
      46 -99.7983
```

| Site | Energy at the core (eV) | Below the element's mean (eV) | Madelung potential of the Bader charges (V) | Of the nominal charges (V) |
| --- | --- | --- | --- | --- |
| Ho1 | -37.412 | -0.12 | -15.38 | -26.70 |
| Ho2 | -37.394 | -0.13 | -14.89 | -24.58 |
| Ho3 | -37.648 | +0.12 | -15.62 | -28.31 |
| Ho4 | -37.657 | +0.13 | -15.88 | -31.51 |
| Re1 | -99.859 | +0.07 | -11.82 | -51.76 |
| Re2 | -99.653 | -0.13 | -8.04 | -35.55 |
| Re3 | -99.696 | -0.09 | -10.68 | -38.32 |
| Re4 | -99.815 | +0.03 | -8.66 | -37.61 |
| Re5 | -99.893 | +0.11 | -12.25 | -52.59 |
| Re6 | -99.798 | +0.01 | -11.77 | -41.59 |
| H1 | -32.105 | -0.27 | +1.90 | +4.55 |
| H2 | -31.399 | -0.98 | +0.72 | -0.02 |
| H3 | -31.899 | -0.48 | -1.71 | +5.84 |
| H4 | -32.422 | +0.04 | +6.30 | +21.32 |
| H5 | -32.820 | +0.44 | +3.59 | +21.11 |
| H6 | -32.303 | -0.08 | +5.60 | +10.28 |
| H7 | -32.644 | +0.26 | +6.09 | +19.90 |
| H8 | -32.839 | +0.46 | -0.23 | +21.56 |
| H9 | -32.489 | +0.11 | +4.29 | +6.50 |
| H10 | -32.318 | -0.06 | -0.35 | +6.30 |
| H11 | -31.625 | -0.75 | +1.45 | +1.28 |
| H12 | -32.773 | +0.39 | +5.15 | +8.73 |
| H13 | -32.697 | +0.32 | +3.80 | +24.25 |
| H14 | -32.481 | +0.10 | +5.95 | +14.51 |
| H15 | -32.329 | -0.05 | +4.99 | +9.20 |
| H16 | -32.659 | +0.28 | +4.80 | +16.96 |
| H17 | -32.304 | -0.08 | +0.34 | +7.73 |
| H18 | -32.400 | +0.02 | +2.44 | +20.95 |
| H19 | -32.708 | +0.33 | +2.94 | +20.82 |
| H20 | -32.463 | +0.08 | +2.15 | +20.29 |
| H21 | -32.065 | -0.31 | +0.25 | +6.06 |
| H22 | -32.089 | -0.29 | +5.17 | +7.18 |
| H23 | -32.021 | -0.36 | +1.95 | +3.94 |
| H24 | -32.454 | +0.07 | +6.17 | +17.93 |
| H25 | -32.741 | +0.36 | +4.97 | +8.09 |
| H26 | -32.592 | +0.21 | +2.92 | +11.05 |
| H27 | -32.846 | +0.47 | +5.63 | +19.06 |
| H28 | -32.658 | +0.28 | +2.38 | +15.82 |
| H29 | -33.441 | +1.06 | +4.19 | +26.88 |
| H30 | -32.705 | +0.33 | +5.80 | +17.17 |
| H31 | -31.758 | -0.62 | +1.53 | +1.78 |
| H32 | -32.386 | +0.01 | +4.78 | +11.69 |
| H33 | -32.260 | -0.12 | +5.51 | +16.09 |
| H34 | -32.858 | +0.48 | +4.24 | +9.01 |
| H35 | -31.837 | -0.54 | +0.95 | +8.01 |
| H36 | -31.262 | -1.12 | +0.74 | +0.61 |

The Madelung potentials are Ewald sums over point charges at the other nuclei. A higher one binds electrons more tightly, but it leaves out the atom's own charge and the shapes of its neighbours, so it need not follow small shifts. Their energy, E = ½ Σ qV, is -2.25 eV per atom with the Bader charges and -19.62 with the nominal ones.

## Thermal expansion and heat capacity of polymorph S10

The phonons here are calculated in the learned interatomic potential that was used for the structure search.

A harmonic crystal doesn't expand. A real one does because its frequencies change with strain, so that straining it can lower the phonons' free energy at the cost of some elastic energy. Two routes are taken. The first expands to first order about the static structure, which gives every direction. The second finds the least of the free energy over several volumes, which also gives the bulk modulus against temperature, but it keeps the static shape of the cell at each volume. Neither includes the change of frequency that the phonons' own amplitudes bring.

### Polymorph S10

The structure (P1, 46 atoms) was taken from DFT and relaxed again in the learned potential, since phonons need a structure at rest in the forces that are used. Its volume went from 7.491 to 7.442 Å³ per atom, a change of −0.7%, and the furthest that an atom moved within the cell was 0.113 Å. The conventional cell is then a = 4.669, b = 8.602 and c = 9.213 Å, with α = 105.8°, β = 91.5° and γ = 104.9°.

The force constants come from moving each of the 46 atoms of the primitive cell by ±0.02 Å along three axes, in a supercell of 690 atoms whose shortest repeat is 18.1 Å. On a mesh of 10×6×6 wave vectors, which avoids Γ, the frequencies reach 64.66 THz and average 28.16 THz. The lowest is 0.32 THz, so none is imaginary.

The mesh's modes are spread as follows, per atom of the crystal. Each mode is divided among the elements by their shares of its kinetic energy.

| Frequency (THz) | All | H | Ho | Re |
| --- | --- | --- | --- | --- |
| 0.00 to 2.16 | 0.1341 | 0.0025 | 0.0897 | 0.0418 |
| 2.16 to 4.31 | 0.4150 | 0.0108 | 0.1584 | 0.2457 |
| 4.31 to 6.47 | 0.1031 | 0.0031 | 0.0100 | 0.0900 |
| 6.47 to 8.62 | 0.0217 | 0.0203 | 0.0002 | 0.0013 |
| 8.62 to 10.78 | 0.0630 | 0.0610 | 0.0006 | 0.0014 |
| 10.78 to 12.93 | 0.0564 | 0.0553 | 0.0003 | 0.0008 |
| 12.93 to 15.09 | 0.1487 | 0.1469 | 0.0005 | 0.0013 |
| 15.09 to 17.25 | 0.0976 | 0.0968 | 0.0002 | 0.0006 |
| 17.25 to 19.40 | 0.1101 | 0.1093 | 0.0002 | 0.0007 |
| 19.40 to 21.56 | 0.1390 | 0.1380 | 0.0002 | 0.0008 |
| 21.56 to 23.71 | 0.1243 | 0.1237 | 0.0001 | 0.0005 |
| 23.71 to 25.87 | 0.1615 | 0.1606 | 0.0001 | 0.0008 |
| 25.87 to 28.02 | 0.1213 | 0.1206 | 0.0000 | 0.0006 |
| 28.02 to 30.18 | 0.1738 | 0.1734 | 0.0001 | 0.0003 |
| 30.18 to 32.34 | 0.1370 | 0.1365 | 0.0001 | 0.0004 |
| 32.34 to 34.49 | 0.1457 | 0.1451 | 0.0001 | 0.0005 |
| 34.49 to 36.65 | 0.0217 | 0.0217 | 0.0000 | 0.0001 |
| 36.65 to 38.80 | 0.0303 | 0.0302 | 0.0000 | 0.0002 |
| 38.80 to 40.96 | 0.0132 | 0.0131 | 0.0000 | 0.0000 |
| 40.96 to 43.11 | 0.0217 | 0.0216 | 0.0000 | 0.0001 |
| 43.11 to 45.27 | 0.0217 | 0.0217 | 0.0000 | 0.0000 |
| 47.42 to 49.58 | 0.0435 | 0.0433 | 0.0000 | 0.0002 |
| 49.58 to 51.74 | 0.0217 | 0.0216 | 0.0000 | 0.0001 |
| 51.74 to 53.89 | 0.0435 | 0.0433 | 0.0000 | 0.0002 |
| 53.89 to 56.05 | 0.0217 | 0.0216 | 0.0000 | 0.0001 |
| 56.05 to 58.20 | 0.1304 | 0.1293 | 0.0000 | 0.0011 |
| 58.20 to 60.36 | 0.1217 | 0.1212 | 0.0000 | 0.0005 |
| 60.36 to 62.51 | 0.1826 | 0.1821 | 0.0000 | 0.0005 |
| 62.51 to 64.67 | 0.1739 | 0.1733 | 0.0000 | 0.0006 |

#### Heat capacity and entropy

With x = hν/kT, a mode adds k·x²eˣ/(eˣ − 1)² to the heat capacity, k[x/(eˣ − 1) − ln(1 − e⁻ˣ)] to the entropy, and hν/2 + kT ln(1 − e⁻ˣ) to the free energy. These are averaged over the mesh, and given per atom. The mean square frequency is 1214.85 THz², which corresponds to a Debye temperature of (h/k)·√(5⟨ν²⟩/3) = 2160 K.

| T (K) | Free energy (meV) | Energy (meV) | Entropy (k) | Cv (k) | Cv (J/(g K)) |
| --- | --- | --- | --- | --- | --- |
| 0 | 174.66 | 174.66 | 0.0000 | 0.0000 | 0.0000 |
| 30 | 174.62 | 174.78 | 0.0592 | 0.1518 | 0.0320 |
| 40 | 174.55 | 174.95 | 0.1163 | 0.2486 | 0.0524 |
| 50 | 174.42 | 175.20 | 0.1810 | 0.3317 | 0.0700 |
| 75 | 173.85 | 176.09 | 0.3454 | 0.4767 | 0.1005 |
| 100 | 172.94 | 177.22 | 0.4964 | 0.5736 | 0.1210 |
| 125 | 171.72 | 178.55 | 0.6334 | 0.6563 | 0.1384 |
| 150 | 170.22 | 180.05 | 0.7602 | 0.7375 | 0.1556 |
| 200 | 166.43 | 183.59 | 0.9953 | 0.9060 | 0.1911 |
| 250 | 161.66 | 187.86 | 1.2159 | 1.0779 | 0.2274 |
| 300 | 155.97 | 192.86 | 1.4272 | 1.2431 | 0.2622 |
| 350 | 149.38 | 198.56 | 1.6305 | 1.3963 | 0.2945 |
| 400 | 141.93 | 204.88 | 1.8263 | 1.5363 | 0.3241 |
| 450 | 133.65 | 211.78 | 2.0147 | 1.6636 | 0.3509 |
| 500 | 124.58 | 219.20 | 2.1961 | 1.7793 | 0.3753 |
| 600 | 104.16 | 235.42 | 2.5387 | 1.9793 | 0.4175 |
| 700 | 80.89 | 253.21 | 2.8566 | 2.1429 | 0.4520 |
| 800 | 54.99 | 272.27 | 3.1517 | 2.2762 | 0.4801 |
| 900 | 26.63 | 292.36 | 3.4263 | 2.3844 | 0.5029 |
| 1000 | −4.01 | 313.30 | 3.6822 | 2.4725 | 0.5215 |

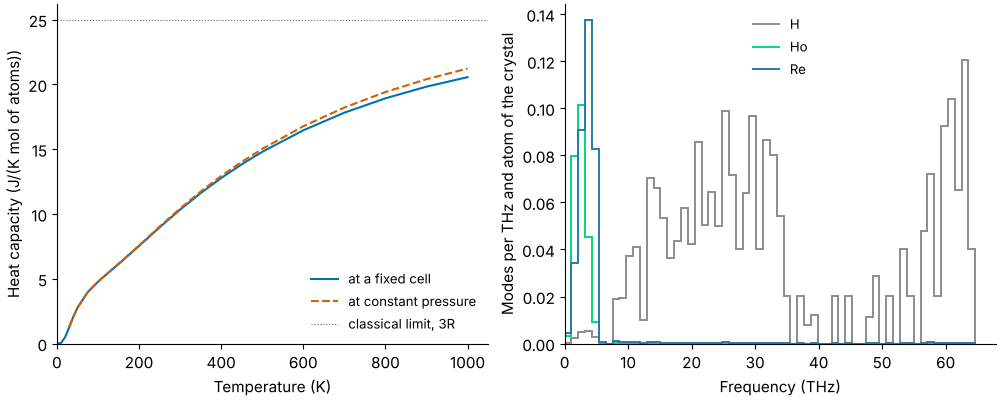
The lattice's heat capacity in S10 (left), and the density of the phonons from which it comes, divided among the elements by their shares of each mode's kinetic energy (right).

#### Stiffness

The cell was strained by ±0.6% in each of the six Voigt directions, with shears as engineering strains, and its atoms were relaxed each time. x, y and z are the Cartesian axes in which the conventional cell's unit vectors are a = (1.000, −0.002, 0.002), b = (−0.255, 0.967, 0.000), c = (−0.028, −0.289, 0.957). Stresses are in GPa, and positive in tension.

| Strain | xx | yy | zz | yz | xz | xy | Energy (meV/atom) | Largest shift (Å) |
| --- | --- | --- | --- | --- | --- | --- | --- | --- |
| +xx | 0.889 | 0.290 | 0.268 | 0.006 | −0.002 | −0.005 | 0.126 | 0.016 |
| −xx | −0.929 | −0.295 | −0.282 | −0.005 | 0.005 | 0.007 | 0.130 | 0.015 |
| +yy | 0.285 | 0.907 | 0.307 | 0.013 | 0.077 | −0.028 | 0.129 | 0.023 |
| −yy | −0.301 | −0.941 | −0.321 | −0.013 | −0.081 | 0.031 | 0.131 | 0.026 |
| +zz | 0.269 | 0.310 | 0.932 | 0.003 | 0.062 | 0.025 | 0.132 | 0.016 |
| −zz | −0.281 | −0.317 | −0.963 | 0.000 | −0.063 | −0.024 | 0.135 | 0.016 |
| +yz | 0.004 | 0.012 | −0.001 | 0.312 | 0.019 | 0.012 | 0.045 | 0.011 |
| −yz | −0.007 | −0.014 | −0.005 | −0.310 | −0.019 | −0.011 | 0.045 | 0.012 |
| +xz | −0.009 | 0.078 | 0.058 | 0.019 | 0.246 | −0.005 | 0.036 | 0.018 |
| −xz | −0.001 | −0.080 | −0.067 | −0.019 | −0.243 | 0.006 | 0.035 | 0.018 |
| +xy | −0.008 | −0.031 | 0.024 | 0.011 | −0.005 | 0.238 | 0.035 | 0.020 |
| −xy | 0.004 | 0.029 | −0.025 | −0.011 | 0.005 | −0.238 | 0.034 | 0.020 |

Each column of the stiffness is the difference between two such stresses over 0.012. So C₁₁ = (0.889 − (−0.929))/0.012 = 151.5 GPa. Making the matrix symmetric and giving it the relaxed structure's symmetry changes no entry by more than 0.1 GPa.

| C (GPa) | xx | yy | zz | yz | xz | xy |
| --- | --- | --- | --- | --- | --- | --- |
| xx | 151.5 | 48.8 | 45.9 | 0.9 | −0.6 | −1.0 |
| yy | 48.8 | 154.0 | 52.3 | 2.2 | 13.2 | −4.9 |
| zz | 45.9 | 52.3 | 157.9 | 0.3 | 10.5 | 4.1 |
| yz | 0.9 | 2.2 | 0.3 | 51.8 | 3.1 | 1.9 |
| xz | −0.6 | 13.2 | 10.5 | 3.1 | 40.7 | −0.9 |
| xy | −1.0 | −4.9 | 4.1 | 1.9 | −0.9 | 39.7 |

Its least eigenvalue is 37.1 GPa, so it resists every strain. Its inverse is the compliance S, and one over the sum of S's upper left nine entries is the static bulk modulus under even pressure, 82.7 GPa.

#### Grüneisen parameters

The force constants were calculated again in each of the twelve strained cells. A mode with eigenvector e and angular frequency ω then has γᵢ = −⟨e|∂D/∂εᵢ|e⟩/(2ω²) = −∂ln ω/∂εᵢ, where D is the dynamical matrix, and its volume parameter is the mean of γ along x, y and z. The optical modes at Γ are these. Modes within 0.005 THz share their mean. No separate long-range electric term is added to the phonons, so the splitting of longitudinal from transverse optical modes is missing at Γ and rough near it.

| Mode | THz | Mostly | γ xx | γ yy | γ zz | γ volume |
| --- | --- | --- | --- | --- | --- | --- |
| 4 | 1.67 | Ho 90% | 6.12 | −0.49 | 2.56 | 2.73 |
| 5 | 1.77 | Ho 88% | 4.40 | 0.53 | 2.84 | 2.59 |
| 6 | 1.93 | Ho 70% | 1.12 | −0.56 | 0.30 | 0.28 |
| 7 | 2.09 | Ho 69% | 2.06 | 1.39 | 1.58 | 1.68 |
| 8 | 2.16 | Re 66% | 2.18 | −0.07 | 1.36 | 1.16 |
| 9 | 2.19 | Re 56% | 0.66 | −0.37 | 0.99 | 0.43 |
| 10 | 2.33 | Ho 51% | 1.05 | 0.91 | 1.20 | 1.05 |
| 11 | 2.34 | Ho 73% | 1.05 | 0.91 | 1.20 | 1.05 |
| 12 | 2.40 | Ho 50% | 1.68 | 1.24 | 0.86 | 1.26 |
| 13 | 2.68 | Ho 50% | 2.08 | 2.23 | 1.27 | 1.86 |
| 14 | 2.74 | Re 61% | 1.51 | 1.07 | 0.98 | 1.19 |
| 15 | 2.86 | Re 56% | 1.80 | −0.25 | 1.04 | 0.86 |
| 16 | 3.06 | Re 65% | 1.26 | 1.24 | 1.00 | 1.17 |
| 17 | 3.16 | Re 54% | 1.83 | 1.63 | 1.36 | 1.61 |
| 18 | 3.29 | Re 54% | 1.10 | 2.29 | 1.09 | 1.49 |
| 19 | 3.40 | Re 63% | 1.34 | 0.87 | 1.11 | 1.11 |
| 20 | 3.52 | Re 64% | 1.38 | 1.87 | 1.54 | 1.59 |
| 21 | 3.57 | Ho 55% | 0.82 | 1.01 | 0.89 | 0.91 |
| 22 | 3.80 | Re 70% | 1.07 | 0.67 | 1.04 | 0.92 |
| 23 | 3.99 | Re 56% | 0.90 | 1.34 | 0.82 | 1.02 |
| 24 | 4.07 | Re 71% | 0.35 | 1.45 | 0.81 | 0.87 |
| 25 | 4.27 | Re 73% | 0.43 | 0.89 | 1.11 | 0.81 |
| 26 | 4.34 | Re 94% | 0.73 | 1.44 | 1.38 | 1.18 |
| 27 | 4.61 | Re 95% | 0.89 | 1.43 | 0.99 | 1.10 |
| 28 | 4.82 | Re 92% | 0.88 | 1.23 | 0.86 | 0.99 |
| 29 | 5.11 | Re 85% | 0.99 | 0.93 | 1.11 | 1.01 |
| 30 | 5.39 | Re 95% | 0.90 | 1.28 | 0.54 | 0.91 |
| 31 | 8.29 | H 95% | 0.50 | −1.13 | −0.49 | −0.38 |
| 32 | 8.97 | H 95% | 0.24 | −0.32 | −1.56 | −0.55 |
| 33 | 10.43 | H 98% | 0.81 | 0.63 | −2.09 | −0.22 |
| 34 | 10.78 | H 98% | 2.56 | 0.46 | 0.33 | 1.12 |
| 35 | 10.97 | H 98% | 2.29 | 1.13 | −0.02 | 1.13 |
| 36 | 11.51 | H 98% | −0.79 | −0.64 | −0.85 | −0.76 |
| 37 | 13.16 | H 98% | 0.41 | 1.24 | 1.26 | 0.97 |
| 38 | 13.35 | H 99% | 1.07 | 0.55 | 1.33 | 0.98 |
| 39 | 13.62 | H 99% | 1.78 | 1.15 | 0.62 | 1.18 |
| 40 | 13.84 | H 99% | 1.11 | 1.51 | 0.23 | 0.95 |
| 41 | 14.06 | H 99% | 0.48 | 0.14 | 1.10 | 0.57 |
| 42 | 14.53 | H 99% | 0.60 | 0.79 | 0.82 | 0.74 |
| 43 | 14.85 | H 98% | 1.94 | 0.52 | 0.34 | 0.94 |
| 44 | 14.99 | H 99% | 1.13 | 1.40 | 0.41 | 0.98 |
| 45 | 15.41 | H 99% | 0.92 | 0.73 | 1.03 | 0.90 |
| 46 | 15.85 | H 99% | 0.82 | 1.65 | 1.01 | 1.16 |
| 47 | 16.66 | H 99% | 1.27 | 0.39 | 0.85 | 0.84 |
| 48 | 16.87 | H 99% | 0.55 | 0.55 | 0.77 | 0.62 |
| 49 | 17.29 | H 99% | 1.41 | 0.25 | 0.62 | 0.76 |
| 50 | 17.98 | H 99% | 1.12 | 1.59 | 0.73 | 1.14 |
| 51 | 18.58 | H 99% | 0.41 | 0.99 | 0.39 | 0.60 |
| 52 | 18.81 | H 99% | 1.37 | 1.51 | 0.46 | 1.11 |
| 53 | 19.33 | H 99% | 1.05 | 0.30 | 0.58 | 0.64 |
| 54 | 19.66 | H 99% | 0.89 | 0.84 | 0.63 | 0.78 |
| 55 | 20.09 | H 99% | 0.66 | 1.29 | 0.86 | 0.94 |
| 56 | 20.50 | H 99% | 0.51 | 0.50 | 0.54 | 0.52 |
| 57 | 20.68 | H 99% | 0.75 | 0.97 | 0.74 | 0.82 |
| 58 | 20.83 | H 99% | 0.18 | 0.65 | 0.40 | 0.41 |
| 59 | 21.28 | H 100% | 0.49 | 0.86 | 0.36 | 0.57 |
| 60 | 21.58 | H 99% | 0.74 | 0.54 | 0.50 | 0.60 |
| 61 | 21.78 | H 100% | 0.80 | 0.61 | 0.58 | 0.66 |
| 62 | 22.77 | H 100% | 0.47 | 1.35 | 0.32 | 0.71 |
| 63 | 22.84 | H 100% | 0.43 | 0.80 | 0.57 | 0.60 |
| 64 | 23.22 | H 99% | 0.23 | 0.47 | 0.30 | 0.33 |
| 65 | 23.51 | H 100% | 0.16 | 0.33 | 0.39 | 0.29 |
| 66 | 24.30 | H 100% | 0.72 | 1.65 | 0.77 | 1.05 |
| 67 | 24.59 | H 99% | 0.54 | 1.54 | 0.64 | 0.91 |
| 68 | 24.89 | H 99% | 0.60 | 0.61 | 0.96 | 0.72 |
| 69 | 25.08 | H 99% | 0.50 | 1.03 | 0.45 | 0.66 |
| 70 | 25.50 | H 100% | 0.67 | 0.53 | 0.51 | 0.57 |
| 71 | 25.55 | H 99% | 0.10 | 0.48 | 0.58 | 0.38 |
| 72 | 25.74 | H 100% | 0.31 | 0.38 | 0.45 | 0.38 |
| 73 | 25.86 | H 99% | 0.74 | 0.37 | 0.56 | 0.56 |
| 74 | 26.22 | H 99% | 0.58 | 0.93 | 0.71 | 0.74 |
| 75 | 26.38 | H 99% | 0.41 | 0.20 | 0.54 | 0.38 |
| 76 | 26.77 | H 99% | 0.69 | 0.53 | 0.60 | 0.61 |
| 77 | 27.31 | H 100% | 1.10 | 0.13 | 0.33 | 0.52 |
| 78 | 27.49 | H 100% | 1.18 | 0.29 | 0.43 | 0.64 |
| 79 | 28.03 | H 100% | 0.26 | 0.31 | 1.05 | 0.54 |
| 80 | 28.69 | H 100% | 0.59 | 0.25 | 0.44 | 0.43 |
| 81 | 28.97 | H 100% | 0.39 | 0.74 | 0.68 | 0.60 |
| 82 | 29.36 | H 100% | 0.53 | 0.14 | 0.74 | 0.47 |
| 83 | 29.67 | H 100% | 0.52 | 0.44 | 0.86 | 0.61 |
| 84 | 29.84 | H 100% | 0.57 | 0.28 | 0.87 | 0.57 |
| 85 | 30.00 | H 100% | 0.52 | 0.19 | 0.66 | 0.45 |
| 86 | 30.17 | H 100% | 0.48 | 0.52 | 0.57 | 0.53 |
| 87 | 30.46 | H 100% | 0.23 | 0.66 | 0.20 | 0.36 |
| 88 | 31.09 | H 99% | 0.44 | 1.41 | 1.22 | 1.02 |
| 89 | 31.39 | H 100% | 0.61 | 0.46 | 0.11 | 0.39 |
| 90 | 31.60 | H 100% | 0.85 | 0.67 | 0.23 | 0.58 |
| 91 | 31.72 | H 100% | 0.57 | 0.65 | 0.04 | 0.42 |
| 92 | 31.99 | H 100% | 0.12 | 1.57 | 0.64 | 0.78 |
| 93 | 32.23 | H 100% | 0.31 | 0.16 | 0.54 | 0.34 |
| 94 | 32.42 | H 100% | 0.68 | 0.42 | 0.55 | 0.55 |
| 95 | 32.83 | H 99% | 0.26 | 1.63 | 1.15 | 1.01 |
| 96 | 33.35 | H 99% | 0.71 | 1.60 | 0.74 | 1.02 |
| 97 | 33.52 | H 100% | 0.60 | 0.38 | 0.34 | 0.44 |
| 98 | 33.71 | H 100% | 0.46 | 0.38 | 0.39 | 0.41 |
| 99 | 34.09 | H 100% | 0.49 | 2.08 | 1.54 | 1.37 |
| 100 | 35.43 | H 100% | 0.05 | 1.32 | 1.36 | 0.91 |
| 101 | 37.10 | H 99% | 0.27 | 1.23 | 0.85 | 0.78 |
| 102 | 38.80 | H 100% | 0.29 | 0.74 | 0.81 | 0.62 |
| 103 | 43.03 | H 99% | 0.33 | −0.47 | 0.49 | 0.12 |
| 104 | 44.57 | H 100% | −0.28 | −0.21 | 0.98 | 0.16 |
| 105 | 48.37 | H 100% | 0.29 | 0.36 | 0.13 | 0.26 |
| 106 | 49.29 | H 99% | 0.25 | 0.57 | 0.19 | 0.34 |
| 107 | 51.61 | H 100% | 0.01 | 0.60 | −0.08 | 0.17 |
| 108 | 53.41 | H 100% | 0.91 | 0.37 | 0.30 | 0.53 |
| 109 | 53.46 | H 100% | 0.25 | 0.51 | 0.93 | 0.56 |
| 110 | 54.45 | H 99% | 1.13 | 0.66 | 0.33 | 0.71 |
| 111 | 56.36 | H 100% | 0.85 | 0.31 | 0.10 | 0.42 |
| 112 | 56.48 | H 99% | 0.32 | 0.41 | 0.21 | 0.31 |
| 113 | 57.24 | H 99% | 0.23 | 0.21 | 0.52 | 0.32 |
| 114 | 57.43 | H 99% | 0.46 | 0.21 | 0.38 | 0.35 |
| 115 | 57.56 | H 99% | 0.40 | 0.16 | 0.63 | 0.40 |
| 116 | 58.04 | H 100% | 0.65 | 0.45 | 0.29 | 0.47 |
| 117 | 58.95 | H 100% | 0.43 | 0.16 | 0.13 | 0.24 |
| 118 | 59.60 | H 99% | 0.42 | 0.50 | 0.08 | 0.33 |
| 119 | 59.81 | H 99% | 0.26 | 0.11 | 0.31 | 0.22 |
| 120 | 60.00 | H 100% | 0.08 | 0.11 | 0.49 | 0.23 |
| 121 | 60.02 | H 99% | 0.15 | 0.20 | 0.59 | 0.31 |
| 122 | 60.10 | H 100% | 0.21 | 0.16 | 0.49 | 0.28 |
| 123 | 60.74 | H 100% | 0.38 | 0.10 | 0.18 | 0.22 |
| 124 | 60.90 | H 100% | 0.34 | 0.17 | 0.29 | 0.27 |
| 125 | 61.03 | H 100% | 0.44 | 0.44 | 0.18 | 0.35 |
| 126 | 61.12 | H 100% | 0.37 | 0.21 | 0.28 | 0.29 |
| 127 | 61.45 | H 100% | 0.41 | 0.27 | 0.21 | 0.30 |
| 128 | 61.72 | H 100% | 0.41 | 0.13 | 0.25 | 0.26 |
| 129 | 62.16 | H 100% | 0.62 | 0.55 | 0.33 | 0.50 |
| 130 | 62.45 | H 99% | 0.11 | 0.20 | 0.40 | 0.24 |
| 131 | 62.72 | H 100% | 0.21 | 0.25 | 0.29 | 0.25 |
| 132 | 62.75 | H 100% | 0.16 | 0.29 | 0.16 | 0.20 |
| 133 | 63.00 | H 100% | 0.18 | 0.17 | 0.27 | 0.21 |
| 134 | 63.29 | H 100% | 0.17 | 0.32 | 0.29 | 0.26 |
| 135 | 63.37 | H 100% | 0.31 | −0.02 | 0.20 | 0.16 |
| 136 | 63.38 | H 100% | 0.26 | 0.24 | 0.24 | 0.25 |
| 137 | 63.79 | H 100% | 0.28 | 0.17 | 0.13 | 0.19 |
| 138 | 64.66 | H 100% | 0.08 | 0.18 | 0.71 | 0.32 |

Over the whole mesh, with the branches numbered by frequency at each wave vector:

| Branch | Range (THz) | Mean γ | Its standard deviation | Heat capacity at 300 K (k) | Mostly |
| --- | --- | --- | --- | --- | --- |
| 1 | 0.32 to 1.73 | 1.11 | 0.43 | 0.996 | Ho 63% |
| 2 | 0.38 to 1.85 | 1.14 | 0.34 | 0.995 | Ho 62% |
| 3 | 0.60 to 2.03 | 1.40 | 0.35 | 0.994 | Ho 67% |
| 4 | 1.49 to 2.08 | 1.57 | 0.37 | 0.993 | Ho 73% |
| 5 | 1.67 to 2.19 | 1.55 | 0.35 | 0.992 | Ho 72% |
| 6 | 1.78 to 2.31 | 1.28 | 0.43 | 0.991 | Ho 66% |
| 7 | 1.89 to 2.40 | 1.29 | 0.31 | 0.990 | Ho 66% |
| 8 | 1.99 to 2.52 | 1.18 | 0.23 | 0.989 | Ho 64% |
| 9 | 2.11 to 2.59 | 1.12 | 0.25 | 0.988 | Ho 61% |
| 10 | 2.22 to 2.70 | 1.10 | 0.26 | 0.987 | Ho 60% |
| 11 | 2.36 to 2.87 | 1.10 | 0.30 | 0.985 | Ho 60% |
| 12 | 2.43 to 3.01 | 1.15 | 0.30 | 0.984 | Ho 56% |
| 13 | 2.67 to 3.03 | 1.17 | 0.31 | 0.983 | Re 55% |
| 14 | 2.74 to 3.18 | 1.15 | 0.23 | 0.981 | Re 63% |
| 15 | 2.83 to 3.26 | 1.15 | 0.21 | 0.980 | Re 62% |
| 16 | 2.98 to 3.46 | 1.26 | 0.18 | 0.979 | Re 68% |
| 17 | 3.13 to 3.52 | 1.28 | 0.15 | 0.977 | Re 64% |
| 18 | 3.23 to 3.61 | 1.29 | 0.15 | 0.975 | Re 63% |
| 19 | 3.37 to 3.68 | 1.30 | 0.17 | 0.974 | Re 66% |
| 20 | 3.48 to 3.77 | 1.13 | 0.16 | 0.972 | Re 69% |
| 21 | 3.57 to 3.88 | 1.08 | 0.14 | 0.970 | Re 74% |
| 22 | 3.74 to 3.97 | 1.04 | 0.12 | 0.969 | Re 75% |
| 23 | 3.90 to 4.06 | 1.00 | 0.14 | 0.967 | Re 75% |
| 24 | 3.99 to 4.23 | 0.95 | 0.10 | 0.965 | Re 79% |
| 25 | 4.13 to 4.33 | 0.99 | 0.12 | 0.963 | Re 82% |
| 26 | 4.25 to 4.53 | 1.13 | 0.11 | 0.960 | Re 84% |
| 27 | 4.34 to 4.67 | 1.12 | 0.09 | 0.958 | Re 84% |
| 28 | 4.44 to 4.83 | 1.06 | 0.06 | 0.956 | Re 86% |
| 29 | 4.74 to 5.10 | 0.99 | 0.04 | 0.950 | Re 89% |
| 30 | 5.12 to 5.40 | 0.93 | 0.04 | 0.943 | Re 94% |
| 31 | 8.19 to 8.48 | −0.16 | 0.11 | 0.864 | H 93% |
| 32 | 8.87 to 9.12 | −0.48 | 0.11 | 0.844 | H 95% |
| 33 | 10.03 to 10.47 | 0.32 | 0.53 | 0.802 | H 98% |
| 34 | 10.52 to 10.82 | 0.46 | 0.54 | 0.790 | H 98% |
| 35 | 10.90 to 11.50 | 0.46 | 0.91 | 0.768 | H 98% |
| 36 | 11.52 to 11.87 | 0.12 | 0.98 | 0.753 | H 98% |
| 37 | 12.71 to 13.23 | 0.77 | 0.14 | 0.708 | H 98% |
| 38 | 13.04 to 13.52 | 1.06 | 0.19 | 0.695 | H 99% |
| 39 | 13.45 to 13.73 | 1.08 | 0.15 | 0.684 | H 99% |
| 40 | 13.69 to 14.01 | 0.81 | 0.15 | 0.674 | H 99% |
| 41 | 13.97 to 14.32 | 0.86 | 0.14 | 0.664 | H 99% |
| 42 | 14.21 to 14.53 | 0.87 | 0.10 | 0.655 | H 99% |
| 43 | 14.52 to 14.88 | 1.05 | 0.13 | 0.644 | H 99% |
| 44 | 14.91 to 15.28 | 0.93 | 0.07 | 0.628 | H 99% |
| 45 | 15.30 to 15.72 | 0.90 | 0.05 | 0.613 | H 99% |
| 46 | 15.66 to 16.00 | 1.02 | 0.09 | 0.600 | H 99% |
| 47 | 16.45 to 16.79 | 0.90 | 0.08 | 0.572 | H 99% |
| 48 | 16.84 to 17.39 | 0.80 | 0.08 | 0.555 | H 99% |
| 49 | 17.17 to 17.87 | 0.76 | 0.08 | 0.540 | H 99% |
| 50 | 17.98 to 18.19 | 0.99 | 0.10 | 0.520 | H 99% |
| 51 | 18.41 to 18.74 | 0.81 | 0.18 | 0.502 | H 99% |
| 52 | 18.80 to 19.26 | 1.04 | 0.15 | 0.489 | H 99% |
| 53 | 19.18 to 19.48 | 0.68 | 0.14 | 0.477 | H 99% |
| 54 | 19.49 to 20.02 | 0.71 | 0.08 | 0.463 | H 99% |
| 55 | 20.11 to 20.45 | 0.89 | 0.03 | 0.443 | H 99% |
| 56 | 20.51 to 20.79 | 0.60 | 0.08 | 0.433 | H 99% |
| 57 | 20.63 to 21.00 | 0.68 | 0.08 | 0.426 | H 99% |
| 58 | 20.83 to 21.37 | 0.60 | 0.14 | 0.418 | H 99% |
| 59 | 21.16 to 21.49 | 0.41 | 0.14 | 0.410 | H 99% |
| 60 | 21.51 to 21.67 | 0.55 | 0.03 | 0.403 | H 99% |
| 61 | 21.71 to 21.84 | 0.60 | 0.04 | 0.396 | H 100% |
| 62 | 22.27 to 22.79 | 0.81 | 0.07 | 0.373 | H 100% |
| 63 | 22.60 to 22.84 | 0.44 | 0.09 | 0.368 | H 100% |
| 64 | 23.23 to 23.42 | 0.42 | 0.05 | 0.351 | H 99% |
| 65 | 23.46 to 23.69 | 0.50 | 0.13 | 0.343 | H 100% |
| 66 | 24.08 to 24.31 | 0.94 | 0.04 | 0.326 | H 100% |
| 67 | 24.41 to 24.57 | 0.82 | 0.08 | 0.318 | H 99% |
| 68 | 24.65 to 25.00 | 0.69 | 0.07 | 0.309 | H 99% |
| 69 | 24.77 to 25.12 | 0.61 | 0.05 | 0.305 | H 99% |
| 70 | 25.19 to 25.55 | 0.47 | 0.05 | 0.294 | H 99% |
| 71 | 25.32 to 25.64 | 0.40 | 0.06 | 0.291 | H 99% |
| 72 | 25.45 to 25.77 | 0.42 | 0.05 | 0.288 | H 100% |
| 73 | 25.77 to 25.98 | 0.51 | 0.06 | 0.282 | H 99% |
| 74 | 25.92 to 26.26 | 0.59 | 0.11 | 0.278 | H 99% |
| 75 | 26.37 to 26.51 | 0.38 | 0.04 | 0.269 | H 100% |
| 76 | 26.54 to 26.80 | 0.60 | 0.04 | 0.263 | H 99% |
| 77 | 27.18 to 27.49 | 0.61 | 0.06 | 0.247 | H 100% |
| 78 | 27.45 to 27.62 | 0.61 | 0.03 | 0.243 | H 100% |
| 79 | 28.02 to 28.17 | 0.54 | 0.02 | 0.231 | H 100% |
| 80 | 28.37 to 28.70 | 0.50 | 0.04 | 0.222 | H 100% |
| 81 | 28.80 to 29.15 | 0.55 | 0.03 | 0.213 | H 100% |
| 82 | 29.01 to 29.37 | 0.45 | 0.02 | 0.208 | H 100% |
| 83 | 29.19 to 29.70 | 0.51 | 0.07 | 0.203 | H 100% |
| 84 | 29.68 to 29.83 | 0.64 | 0.04 | 0.198 | H 100% |
| 85 | 30.00 to 30.10 | 0.49 | 0.02 | 0.192 | H 100% |
| 86 | 30.11 to 30.18 | 0.55 | 0.03 | 0.190 | H 100% |
| 87 | 30.42 to 30.49 | 0.37 | 0.02 | 0.185 | H 100% |
| 88 | 31.03 to 31.11 | 1.09 | 0.05 | 0.174 | H 99% |
| 89 | 31.38 to 31.49 | 0.38 | 0.02 | 0.168 | H 100% |
| 90 | 31.58 to 31.64 | 0.66 | 0.10 | 0.165 | H 100% |
| 91 | 31.69 to 31.91 | 0.26 | 0.12 | 0.162 | H 100% |
| 92 | 31.98 to 32.24 | 0.79 | 0.02 | 0.157 | H 99% |
| 93 | 32.24 to 32.58 | 0.37 | 0.02 | 0.152 | H 100% |
| 94 | 32.42 to 32.65 | 0.56 | 0.02 | 0.150 | H 100% |
| 95 | 32.83 to 33.01 | 1.06 | 0.06 | 0.145 | H 99% |
| 96 | 33.19 to 33.36 | 1.06 | 0.03 | 0.139 | H 99% |
| 97 | 33.37 to 33.51 | 0.37 | 0.03 | 0.137 | H 100% |
| 98 | 33.68 to 33.74 | 0.41 | 0.02 | 0.134 | H 100% |
| 99 | 34.09 to 34.11 | 1.41 | 0.02 | 0.128 | H 100% |
| 100 | 35.42 to 35.52 | 0.90 | 0.01 | 0.111 | H 100% |
| 101 | 36.91 to 37.10 | 0.78 | 0.00 | 0.095 | H 99% |
| 102 | 38.78 to 38.84 | 0.62 | 0.01 | 0.078 | H 100% |
| 103 | 42.81 to 43.03 | 0.11 | 0.00 | 0.049 | H 99% |
| 104 | 44.57 to 44.67 | 0.16 | 0.00 | 0.041 | H 100% |
| 105 | 48.35 to 48.62 | 0.22 | 0.03 | 0.026 | H 100% |
| 106 | 49.19 to 49.29 | 0.37 | 0.02 | 0.024 | H 99% |
| 107 | 51.58 to 51.63 | 0.19 | 0.00 | 0.018 | H 100% |
| 108 | 53.19 to 53.45 | 0.55 | 0.02 | 0.014 | H 100% |
| 109 | 53.43 to 53.52 | 0.53 | 0.02 | 0.014 | H 100% |
| 110 | 54.36 to 54.89 | 0.68 | 0.01 | 0.012 | H 99% |
| 111 | 56.39 to 56.51 | 0.35 | 0.04 | 0.010 | H 99% |
| 112 | 56.48 to 56.65 | 0.39 | 0.04 | 0.010 | H 99% |
| 113 | 57.08 to 57.29 | 0.33 | 0.01 | 0.009 | H 99% |
| 114 | 57.44 to 57.70 | 0.34 | 0.01 | 0.008 | H 99% |
| 115 | 57.56 to 57.95 | 0.38 | 0.01 | 0.008 | H 99% |
| 116 | 58.02 to 58.16 | 0.48 | 0.01 | 0.008 | H 100% |
| 117 | 58.95 to 59.23 | 0.22 | 0.01 | 0.007 | H 100% |
| 118 | 59.59 to 59.79 | 0.33 | 0.00 | 0.006 | H 100% |
| 119 | 59.81 to 59.96 | 0.19 | 0.02 | 0.006 | H 99% |
| 120 | 59.98 to 60.06 | 0.27 | 0.04 | 0.006 | H 100% |
| 121 | 60.00 to 60.11 | 0.34 | 0.03 | 0.006 | H 100% |
| 122 | 60.09 to 60.48 | 0.27 | 0.02 | 0.006 | H 100% |
| 123 | 60.74 to 60.79 | 0.26 | 0.03 | 0.006 | H 100% |
| 124 | 60.85 to 60.95 | 0.27 | 0.04 | 0.006 | H 100% |
| 125 | 60.97 to 61.06 | 0.30 | 0.05 | 0.005 | H 100% |
| 126 | 61.02 to 61.14 | 0.30 | 0.01 | 0.005 | H 100% |
| 127 | 61.33 to 61.49 | 0.29 | 0.00 | 0.005 | H 100% |
| 128 | 61.72 to 61.80 | 0.26 | 0.01 | 0.005 | H 100% |
| 129 | 62.13 to 62.28 | 0.47 | 0.04 | 0.005 | H 100% |
| 130 | 62.35 to 62.47 | 0.28 | 0.04 | 0.005 | H 100% |
| 131 | 62.60 to 62.72 | 0.25 | 0.01 | 0.004 | H 100% |
| 132 | 62.72 to 62.75 | 0.20 | 0.00 | 0.004 | H 100% |
| 133 | 62.99 to 63.04 | 0.20 | 0.01 | 0.004 | H 100% |
| 134 | 63.16 to 63.30 | 0.20 | 0.05 | 0.004 | H 100% |
| 135 | 63.28 to 63.37 | 0.22 | 0.05 | 0.004 | H 100% |
| 136 | 63.37 to 63.41 | 0.25 | 0.01 | 0.004 | H 100% |
| 137 | 63.78 to 63.79 | 0.19 | 0.00 | 0.004 | H 100% |
| 138 | 64.65 to 64.66 | 0.32 | 0.00 | 0.003 | H 100% |

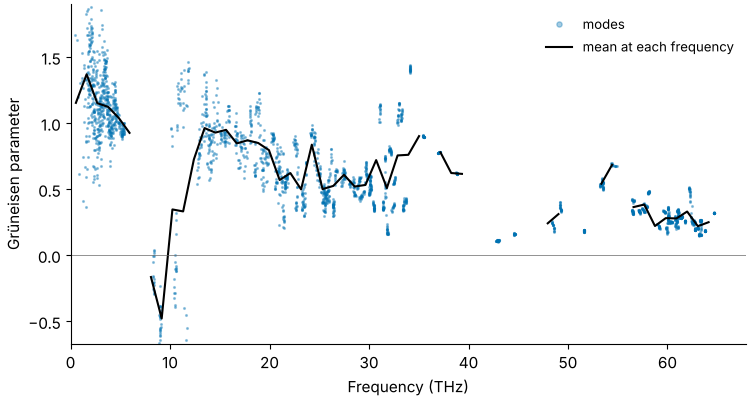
The volume Grüneisen parameters of 2,500 modes of S10 picked at random from the mesh, of which 18 lie outside the plot. A positive one softens as the crystal swells. Modes with a negative one hold 5.2% of the heat capacity at 300 K.

#### Expansion to first order

Warming at a fixed cell builds up a thermal pressure, positive in compression, whose slope with temperature is Σ c·γᵢ/V over the modes, where c is a mode's heat capacity. Letting the cell yield turns that into α = S·Σ c·γ/V. At 300 K, Cv = 1.2431 k per atom and V = 7.442 Å³ per atom, so Cv/V = 2.3064 MPa/K.

| Direction | γ, weighted by heat capacity | Thermal pressure's slope (MPa/K) | α (10⁻⁶/K) |
| --- | --- | --- | --- |
| xx | 1.161 | 2.677 | 13.72 |
| yy | 0.766 | 1.767 | 5.99 |
| zz | 0.785 | 1.809 | 6.47 |
| yz | −0.119 | −0.275 | −4.90 |
| xz | −0.176 | −0.407 | −13.09 |
| xy | −0.075 | −0.173 | −4.01 |

The first three add up to a volume coefficient of 26.2×10⁻⁶/K, and the shears are engineering strains. The tensor's principal values are 0.7, 7.8, 17.6×10⁻⁶/K. Zero-point motion alone swells the static cell by 2.15% in volume. The heat capacity at constant pressure adds T·V·α·C·α, which is 0.0107 k per atom at 300 K.

| T (K) | γ = αBV/Cv | α along a (10⁻⁶/K) | along b | along c | α volume | Volume over the static one (%) | Cp (J/(K mol of atoms)) |
| --- | --- | --- | --- | --- | --- | --- | --- |
| 30 | 1.312 | 3.27 | −0.07 | 2.23 | 4.47 | 2.151 | 1.263 |
| 40 | 1.273 | 4.84 | 0.32 | 3.29 | 7.10 | 2.157 | 2.068 |
| 50 | 1.246 | 6.01 | 0.78 | 4.08 | 9.27 | 2.165 | 2.760 |
| 75 | 1.200 | 7.81 | 1.76 | 5.20 | 12.83 | 2.193 | 3.969 |
| 100 | 1.162 | 8.86 | 2.52 | 5.71 | 14.95 | 2.228 | 4.780 |
| 125 | 1.126 | 9.68 | 3.20 | 6.02 | 16.58 | 2.267 | 5.473 |
| 150 | 1.092 | 10.42 | 3.86 | 6.28 | 18.07 | 2.311 | 6.154 |
| 200 | 1.031 | 11.72 | 5.14 | 6.84 | 20.95 | 2.408 | 7.573 |
| 250 | 0.980 | 12.81 | 6.36 | 7.46 | 23.69 | 2.520 | 9.024 |
| 300 | 0.939 | 13.71 | 7.48 | 8.10 | 26.18 | 2.645 | 10.425 |
| 350 | 0.906 | 14.44 | 8.48 | 8.70 | 28.39 | 2.781 | 11.730 |
| 400 | 0.879 | 15.05 | 9.34 | 9.25 | 30.31 | 2.928 | 12.928 |
| 450 | 0.857 | 15.56 | 10.08 | 9.74 | 31.98 | 3.084 | 14.023 |
| 500 | 0.837 | 15.99 | 10.70 | 10.18 | 33.43 | 3.248 | 15.023 |
| 600 | 0.806 | 16.71 | 11.69 | 10.91 | 35.79 | 3.594 | 16.768 |
| 700 | 0.782 | 17.26 | 12.41 | 11.48 | 37.60 | 3.962 | 18.215 |
| 800 | 0.764 | 17.69 | 12.94 | 11.93 | 39.00 | 4.345 | 19.411 |
| 900 | 0.750 | 18.04 | 13.35 | 12.29 | 40.10 | 4.741 | 20.400 |
| 1000 | 0.739 | 18.31 | 13.66 | 12.58 | 40.97 | 5.146 | 21.223 |

Under 30 K the mesh is too coarse for the few modes that count.

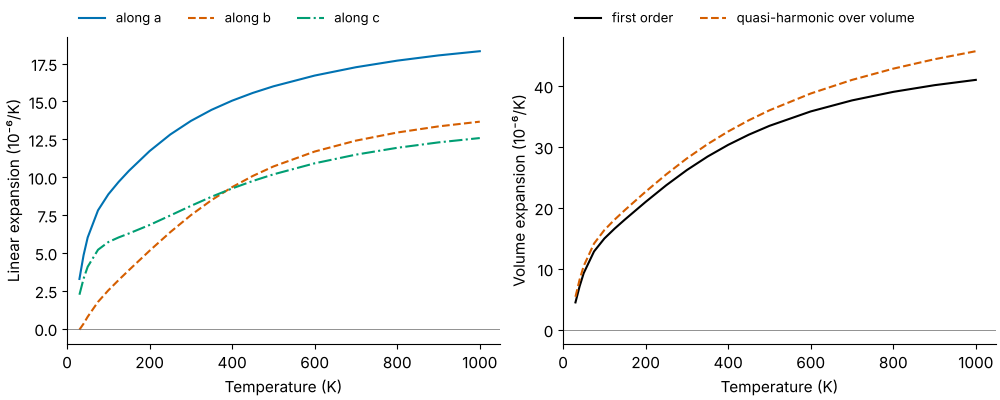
The coefficients of thermal expansion of S10, along the conventional cell's axes to first order (left) and of its volume (right). The quasi-harmonic curve ends where its least free energy leaves the volumes in the fit, or at 1,000 K.

#### The quasi-harmonic approximation over volume

At each of these volumes the cell's shape and the atoms were relaxed in the static potential, and the phonons were calculated again. Energies are in meV per atom, the static one being measured from the static minimum.

| Change (%) | Volume (Å³/atom) | Static energy | Static pressure (GPa) | Lowest mode (THz) | Mean (THz) | Phonons' free energy at 0 K | 300 K | 600 K | 900 K | In the fit |
| --- | --- | --- | --- | --- | --- | --- | --- | --- | --- | --- |
| −3.5 | 7.181 | 2.51 | 3.192 | 0.33 | 28.644 | 177.69 | 159.68 | 109.20 | 33.28 | yes |
| −2.0 | 7.293 | 0.80 | 1.751 | 0.33 | 28.431 | 176.37 | 158.07 | 107.02 | 30.41 | yes |
| −1.0 | 7.367 | 0.20 | 0.851 | 0.33 | 28.291 | 175.51 | 157.01 | 105.58 | 28.51 | yes |
| 0.0 | 7.442 | 0.00 | 0.000 | 0.32 | 28.156 | 174.66 | 155.97 | 104.16 | 26.63 | yes |
| 1.0 | 7.516 | 0.19 | −0.804 | 0.32 | 28.027 | 173.86 | 154.99 | 102.84 | 24.90 | yes |
| 2.0 | 7.591 | 0.74 | −1.568 | 0.31 | 27.902 | 173.09 | 154.03 | 101.54 | 23.19 | yes |
| 3.5 | 7.702 | 2.21 | −2.636 | 0.31 | 27.720 | 171.96 | 152.62 | 99.61 | 20.64 | yes |
| 5.0 | 7.814 | 4.39 | −3.597 | 0.30 | 27.537 | 170.83 | 151.16 | 97.58 | 17.93 | yes |
| 7.0 | 7.963 | 8.26 | −4.717 | 0.30 | 27.313 | 169.43 | 149.35 | 95.04 | 14.55 | yes |
| 9.5 | 8.149 | 14.42 | −5.808 | 0.27 | 27.080 | 167.99 | 147.39 | 92.27 | 10.84 | yes |

The static energy is fitted by a third-order Birch–Murnaghan curve, which gives the calculated pressures within 0.12 GPa, and the phonons' free energy by a parabola, which misses it at 300 K by at most 0.075 meV per atom. Their sum F is least at the equilibrium volume. There B = V·∂²F/∂V², α = (∂s/∂V)/B with s the entropy, and Cp = Cv + T·V·B·α².

| T (K) | Volume (Å³/atom) | B (GPa) | α volume (10⁻⁶/K) | The same to first order | Cp (J/(K mol of atoms)) |
| --- | --- | --- | --- | --- | --- |
| 0 | 7.5992 | 79.7 | 0.0 | 0.0 | 0.000 |
| 50 | 7.6009 | 79.5 | 10.5 | 9.3 | 2.833 |
| 75 | 7.6033 | 79.2 | 14.1 | 12.8 | 4.029 |
| 100 | 7.6062 | 79.0 | 16.3 | 14.9 | 4.835 |
| 125 | 7.6093 | 78.8 | 18.1 | 16.6 | 5.533 |
| 150 | 7.6130 | 78.5 | 19.6 | 18.1 | 6.225 |
| 200 | 7.6210 | 78.0 | 22.6 | 21.0 | 7.666 |
| 250 | 7.6301 | 77.5 | 25.5 | 23.7 | 9.137 |
| 300 | 7.6405 | 76.9 | 28.1 | 26.2 | 10.552 |
| 350 | 7.6517 | 76.4 | 30.4 | 28.4 | 11.867 |
| 400 | 7.6638 | 75.8 | 32.5 | 30.3 | 13.071 |
| 450 | 7.6766 | 75.2 | 34.3 | 32.0 | 14.171 |
| 500 | 7.6901 | 74.7 | 36.0 | 33.4 | 15.175 |
| 600 | 7.7189 | 73.5 | 38.7 | 35.8 | 16.924 |
| 700 | 7.7496 | 72.4 | 41.0 | 37.6 | 18.373 |
| 800 | 7.7823 | 71.2 | 42.8 | 39.0 | 19.570 |
| 900 | 7.8164 | 70.0 | 44.4 | 40.1 | 20.559 |
| 1000 | 7.8514 | 68.9 | 45.7 | 41.0 | 21.382 |

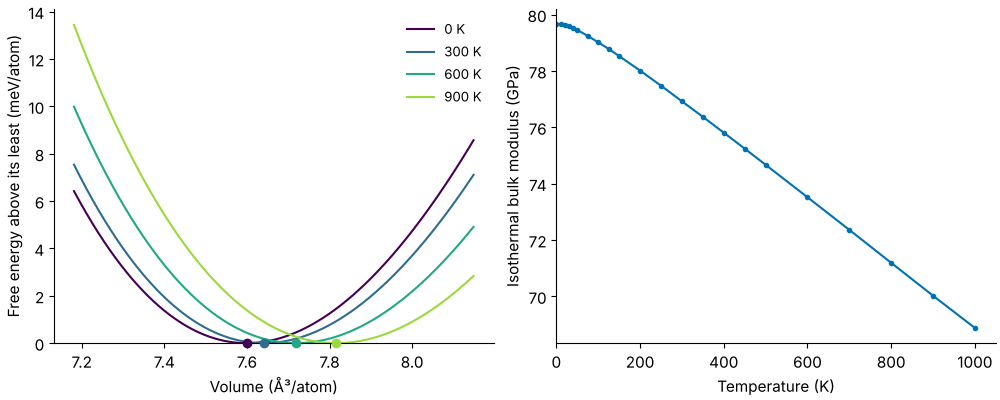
The fitted quasi-harmonic free energy of S10 against volume, each curve measured from its own lowest value, with a dot on each minimum that lies inside the range (left). The bulk modulus is the curvature at the minimum (right).

#### Error bars

The first-order calculation was repeated with a supercell of 368 atoms, a mesh of 8×4×4 and strains of ±1.0%. Its lowest mode is 0.43 THz. At 300 K the two runs give the following.

| Run | α along a (10⁻⁶/K) | along b | along c | α volume | γ = αBV/Cv | Static B (GPa) | Cp (J/(K mol of atoms)) | Entropy (J/(K mol of atoms)) |
| --- | --- | --- | --- | --- | --- | --- | --- | --- |
| Main | 13.71 | 7.48 | 8.10 | 26.18 | 0.94 | 82.70 | 10.43 | 11.87 |
| Repeated | 13.98 | 7.35 | 7.58 | 25.81 | 0.93 | 82.82 | 10.42 | 11.87 |

The fit over volume was repeated without an outer volume.

| Fit | B (GPa) | α volume (10⁻⁶/K) |
| --- | --- | --- |
| All volumes | 76.92 | 28.09 |
| Without the smallest | 77.32 | 27.83 |
| Without the largest | 76.54 | 28.39 |

The potential was tested against r²SCAN+rVV10 in a cell of 46 atoms of S10, at rest and with every atom moved at random by about 0.06 Å along each axis, one way and then the opposite way. The part of the forces that changes sign is harmonic, and the part that keeps its sign is anharmonic.

| Part | DFT's rms force (eV/Å) | The potential's over DFT's, by least squares | Rms miss |
| --- | --- | --- | --- |
| Harmonic | 1.0291 | 1.01 | 3% |
| Anharmonic | 0.2587 | 0.98 | 4% |

Scaling each set of constants to match DFT gives a further row. The expansion goes as the cubic constants over the square of the harmonic ones, γ as their plain ratio, B as the harmonic ones, and the entropy as −1.5R times their logarithm.

| Value | Source | Arithmetic | Change |
| --- | --- | --- | --- |
| Volume expansion, first order (10⁻⁶/K) | supercell, mesh and strain | 25.81 − 26.18 | −0.37 |
| Volume expansion, first order (10⁻⁶/K) | the two theories | 28.09 − 26.18 | 1.91 |
| Volume expansion, first order (10⁻⁶/K) | the potential against DFT | 26.18 × (1.01²/0.98 − 1) | 1.07 |
| Volume expansion, quasi-harmonic over volume (10⁻⁶/K) | the two theories | 26.18 − 28.09 | −1.91 |
| Volume expansion, quasi-harmonic over volume (10⁻⁶/K) | the fit's range | 28.39 − 28.09 | 0.30 |
| Volume expansion, quasi-harmonic over volume (10⁻⁶/K) | the potential against DFT | 28.09 × (1.01²/0.98 − 1) | 1.15 |
| Grüneisen parameter, αBV/Cv | supercell, mesh and strain | 0.93 − 0.94 | −0.01 |
| Grüneisen parameter, αBV/Cv | the two theories | 1.91 × 0.0359, which is BV/Cv in 10⁶ K | 0.07 |
| Grüneisen parameter, αBV/Cv | the potential against DFT | 0.94 × (1.01/0.98 − 1) | 0.03 |
| Cp (J/(K mol of atoms)) | supercell, mesh and strain | 10.42 − 10.43 | −0.01 |
| Cp (J/(K mol of atoms)) | the expansion's bar | 2 × 2.22/26.18 × 0.09, which is Cp − Cv | 0.02 |
| Vibrational entropy (J/(K mol of atoms)) | supercell, mesh and strain | 11.87 − 11.87 | 0.00 |
| Vibrational entropy (J/(K mol of atoms)) | the potential against DFT | 1.5R × ln 1.01 | 0.12 |
| Static bulk modulus (GPa) | supercell, mesh and strain | 82.82 − 82.70 | 0.12 |
| Static bulk modulus (GPa) | the potential against DFT | 82.70 × (1/1.01 − 1) | −0.82 |
| Bulk modulus, quasi-harmonic over volume (GPa) | the fit's range | 77.32 − 76.92 | 0.40 |
| Bulk modulus, quasi-harmonic over volume (GPa) | the potential against DFT | 76.92 × (1/1.01 − 1) | −0.76 |

A value's bar is the root of the sum of the squares of its changes, and at least one in the last place that is printed.

### The polymorph's values

| At 300 K | Value | Error bar | The bar covers |
| --- | --- | --- | --- |
| Volume expansion, first order (10⁻⁶/K) | 26.2 | ±2.2 | supercell, mesh and strain; the two theories; the potential against DFT |
| Volume expansion, quasi-harmonic over volume (10⁻⁶/K) | 28.1 | ±2.2 | the two theories; the fit's range; the potential against DFT |
| Grüneisen parameter, αBV/Cv | 0.94 | ±0.08 | supercell, mesh and strain; the two theories; the potential against DFT |
| Cp (J/(K mol of atoms)) | 10.43 | ±0.02 | supercell, mesh and strain; the expansion's bar |
| Vibrational entropy (J/(K mol of atoms)) | 11.87 | ±0.12 | supercell, mesh and strain; the potential against DFT |
| Static bulk modulus (GPa) | 82.7 | ±0.8 | supercell, mesh and strain; the potential against DFT |
| Bulk modulus, quasi-harmonic over volume (GPa) | 76.9 | ±0.9 | the fit's range; the potential against DFT |
| Cp (J/(g K)) | 0.264 | ±0.001 | supercell, mesh and strain; the expansion's bar |
| Debye temperature of the hot limit, from the mean square frequency (K) | 2160 | not calculated | nothing |

The linear expansion of S10 at 300 K, to first order and in 10⁻⁶/K, is:

| Run | Along a | Along b | Along c | Least principal value | Middle | Greatest |
| --- | --- | --- | --- | --- | --- | --- |
| Main | 13.7 | 7.5 | 8.1 | 0.7 | 7.8 | 17.6 |
| Repeated with other settings | 14.0 | 7.3 | 7.6 | 0.9 | 7.5 | 17.4 |

As a test, six supercells were drawn from the harmonic phonons' own distribution of displacements, with zero-point motion. This is the rms force that the harmonic constants miss in them, as a share of the whole, at the first of 100, 300 and 600 K where it passes 40%. A large share need not shift an element's mean frequency much.

| T (K) | All atoms of S10 | H | Ho | Re |
| --- | --- | --- | --- | --- |
| 100 | 35% | 34% | 48% | 36% |
| 600 | 45% | 45% | 57% | 43% |

No bar covers anharmonicity beyond the quasi-harmonic level or the functional's error. The test against DFT enters only as overall ratios of the forces in a fixed cell, and strains nothing, so the potential's error can be far over these bars, most of all in the bulk modulus. In S10 45% of the rms force at 600 K isn't harmonic, so its values at that temperature and above are rough. For Ho in S10 48% of the rms force isn't harmonic at 100 K, so that element's motion is rough from there. No separate long-range electric term is added to the phonons, so the splitting of longitudinal from transverse optical modes is missing at Γ and rough near it. Values above room temperature assume that the phase survives.

## Thermal conductivity of the lattice of polymorph S10

The phonons here are calculated in the learned interatomic potential that was used for the structure search.

Phonons carry heat in two ways. Each mode travels as a particle until it is scattered, which gives κ = Σ c·v·v·τ/V from its heat capacity c, group velocity v and lifetime τ. Where branches lie closer together than their widths, heat also passes between them like a wave. That second part, the coherence, comes from the terms of the Green–Kubo formula that join two different branches at one wave vector, each weighted by a Lorentzian of their difference in frequency with the sum of their widths. It is negligible in simple crystals, but its share grows with temperature, and it can dominate in large or soft cells. Both need the modes' widths, and so the cubic part of the energy.

### Polymorph S10

The structure (46 atoms in the primitive cell) is at rest in the potential, and its harmonic constants come from a supercell of 690 atoms.

#### How anharmonic it is

Six supercells were drawn at each temperature from the harmonic phonons' own distribution of displacements, with zero-point motion and without modes under 0.3 THz. The measure is the rms of the force that the harmonic constants miss, over the rms of the whole force. Perturbation theory is taken here to be rough where that passes 0.4.

| T (K) | All atoms | H | Ho | Re |
| --- | --- | --- | --- | --- |
| 100 | 0.355 | 0.343 | 0.480 | 0.363 |
| 300 | 0.366 | 0.359 | 0.481 | 0.364 |
| 600 | 0.451 | 0.450 | 0.573 | 0.434 |

#### Third-order force constants

Each atom of the primitive cell was moved by ±0.03 Å along each axis, together with each atom within 4.57 Å of it, in a supercell of 276 atoms. That took 87,264 supercells. From the force F on a third atom, Φ = −[F(+,+) − F(+,−) − F(−,+) + F(−,−)]/(4h²), where h is the step. The constants were kept for the 60,394 ordered sets of three atoms, the first in the primitive cell, that all lie within that range of one another. They should not depend on the order of the three, and averaging over the orders changed them by 0.72%. They should also sum to zero over any one atom, since moving the whole crystal costs nothing. The cut-off breaks that rule slightly, and restoring it changed them by 1.87%.

#### Widths

A mode decays into two others, or merges with one, at a rate given by the golden rule, and its width is that rate over 2π. The sum runs over a mesh of 84 wave vectors, of which 43 are distinct, with tetrahedra for the conservation of energy. Natural isotopes add a width that doesn't depend on temperature. Widths here are full widths in THz, and a lifetime is τ = 1/(2π × width). These are the optical modes at Γ. The rule fails for a mode that is wider than its frequency, and overstates the isotopes' width in a flat branch. No separate long-range electric term is added to the phonons, so the splitting of longitudinal from transverse optical modes is missing at Γ and rough near it.

| Mode | THz | Width at 100 K | 300 K | 600 K | From isotopes | Lifetime at 300 K (ps) |
| --- | --- | --- | --- | --- | --- | --- |
| 4 | 1.67 | 0.0139 | 0.0652 | 0.1477 | 0.0000 | 2.44 |
| 5 | 1.77 | 0.0190 | 0.0861 | 0.1933 | 0.0000 | 1.85 |
| 6 | 1.93 | 0.0080 | 0.0379 | 0.0859 | 0.0000 | 4.20 |
| 7 | 2.09 | 0.0129 | 0.0591 | 0.1359 | 0.0000 | 2.69 |
| 8 | 2.16 | 0.0085 | 0.0466 | 0.1113 | 0.0000 | 3.41 |
| 9 | 2.19 | 0.0093 | 0.0606 | 0.1440 | 0.0000 | 2.62 |
| 10 | 2.33 | 0.0063 | 0.0366 | 0.0875 | 0.0001 | 4.34 |
| 11 | 2.34 | 0.0070 | 0.0417 | 0.1019 | 0.0000 | 3.81 |
| 12 | 2.40 | 0.0112 | 0.0517 | 0.1181 | 0.0000 | 3.08 |
| 13 | 2.68 | 0.0094 | 0.0672 | 0.1631 | 0.0000 | 2.37 |
| 14 | 2.74 | 0.0069 | 0.0412 | 0.1011 | 0.0001 | 3.86 |
| 15 | 2.86 | 0.0113 | 0.0522 | 0.1253 | 0.0001 | 3.04 |
| 16 | 3.06 | 0.0099 | 0.0523 | 0.1248 | 0.0001 | 3.04 |
| 17 | 3.16 | 0.0140 | 0.0634 | 0.1521 | 0.0001 | 2.51 |
| 18 | 3.29 | 0.0231 | 0.0904 | 0.2360 | 0.0000 | 1.76 |
| 19 | 3.40 | 0.0145 | 0.0643 | 0.1500 | 0.0001 | 2.47 |
| 20 | 3.52 | 0.0110 | 0.0526 | 0.1277 | 0.0002 | 3.01 |
| 21 | 3.57 | 0.0135 | 0.0557 | 0.1345 | 0.0001 | 2.85 |
| 22 | 3.80 | 0.0179 | 0.0980 | 0.2366 | 0.0001 | 1.62 |
| 23 | 3.99 | 0.0124 | 0.0565 | 0.1319 | 0.0001 | 2.81 |
| 24 | 4.07 | 0.0089 | 0.0368 | 0.0858 | 0.0007 | 4.25 |
| 25 | 4.27 | 0.0177 | 0.0610 | 0.1316 | 0.0003 | 2.60 |
| 26 | 4.34 | 0.0185 | 0.0666 | 0.1519 | 0.0005 | 2.37 |
| 27 | 4.61 | 0.0152 | 0.0565 | 0.1267 | 0.0005 | 2.79 |
| 28 | 4.82 | 0.0317 | 0.1084 | 0.2363 | 0.0002 | 1.47 |
| 29 | 5.11 | 0.0316 | 0.1091 | 0.2335 | 0.0000 | 1.46 |
| 30 | 5.39 | 0.0623 | 0.2861 | 0.6164 | 0.0006 | 0.555 |
| 31 | 8.29 | 0.2728 | 1.6691 | 3.9602 | 0.0025 | 0.0952 |
| 32 | 8.97 | 0.3566 | 2.4753 | 5.8453 | 0.0071 | 0.0641 |
| 33 | 10.43 | 0.4003 | 1.5570 | 3.5263 | 0.0102 | 0.102 |
| 34 | 10.78 | 0.8294 | 2.9422 | 6.3320 | 0.0050 | 0.0540 |
| 35 | 10.97 | 0.4663 | 2.0753 | 4.6508 | 0.0022 | 0.0766 |
| 36 | 11.51 | 0.3843 | 1.7281 | 3.8890 | 0.0003 | 0.0921 |
| 37 | 13.16 | 0.3513 | 1.2480 | 2.8609 | 0.0018 | 0.127 |
| 38 | 13.35 | 0.6357 | 2.2485 | 5.2377 | 0.0088 | 0.0705 |
| 39 | 13.62 | 0.6056 | 1.8259 | 3.9684 | 0.0087 | 0.0868 |
| 40 | 13.84 | 0.4227 | 1.6911 | 3.9291 | 0.0040 | 0.0939 |
| 41 | 14.06 | 0.4481 | 1.3780 | 2.9589 | 0.0005 | 0.115 |
| 42 | 14.53 | 0.4628 | 1.6806 | 3.9098 | 0.0001 | 0.0947 |
| 43 | 14.85 | 0.7166 | 2.2178 | 4.8228 | 0.0016 | 0.0717 |
| 44 | 14.99 | 0.5952 | 1.9110 | 4.2595 | 0.0026 | 0.0832 |
| 45 | 15.41 | 0.5440 | 1.7574 | 3.8549 | 0.0053 | 0.0903 |
| 46 | 15.85 | 0.6504 | 2.0215 | 4.5550 | 0.0282 | 0.0776 |
| 47 | 16.66 | 1.8604 | 3.7999 | 7.2997 | 0.0348 | 0.0415 |
| 48 | 16.87 | 0.5855 | 1.6660 | 3.5735 | 0.0000 | 0.0955 |
| 49 | 17.29 | 1.8688 | 4.4962 | 8.9838 | 0.0065 | 0.0353 |
| 50 | 17.98 | 0.8722 | 2.6804 | 6.0311 | 0.0000 | 0.0594 |
| 51 | 18.58 | 0.4635 | 1.2783 | 2.7885 | 0.0144 | 0.123 |
| 52 | 18.81 | 0.7929 | 2.0733 | 4.3456 | 0.0002 | 0.0768 |
| 53 | 19.33 | 1.0965 | 2.4497 | 4.9037 | 0.0262 | 0.0643 |
| 54 | 19.66 | 2.1307 | 3.8549 | 7.3332 | 0.0148 | 0.0411 |
| 55 | 20.09 | 4.6735 | 7.7224 | 14.1920 | 0.0000 | 0.0206 |
| 56 | 20.50 | 0.2033 | 0.7317 | 1.6673 | 0.0000 | 0.217 |
| 57 | 20.68 | 0.9134 | 2.5857 | 5.5700 | 0.0275 | 0.0609 |
| 58 | 20.83 | 1.0044 | 2.0625 | 3.9908 | 0.0074 | 0.0769 |
| 59 | 21.28 | 0.4138 | 1.1952 | 2.6238 | 0.0444 | 0.128 |
| 60 | 21.58 | 0.3549 | 0.9629 | 1.9970 | 0.0741 | 0.153 |
| 61 | 21.78 | 0.5269 | 1.2657 | 2.5497 | 0.2132 | 0.108 |
| 62 | 22.77 | 0.7324 | 1.4736 | 2.8866 | 0.0834 | 0.102 |
| 63 | 22.84 | 0.7376 | 1.4707 | 2.8607 | 0.0000 | 0.108 |
| 64 | 23.22 | 0.7194 | 1.5226 | 3.0082 | 0.0000 | 0.105 |
| 65 | 23.51 | 0.6289 | 1.4850 | 2.9257 | 0.1726 | 0.0960 |
| 66 | 24.30 | 0.8329 | 1.7987 | 3.4969 | 0.0165 | 0.0877 |
| 67 | 24.59 | 0.9711 | 1.8008 | 3.3493 | 0.0000 | 0.0884 |
| 68 | 24.89 | 0.6442 | 1.2954 | 2.4590 | 0.0322 | 0.120 |
| 69 | 25.08 | 0.7266 | 1.4307 | 2.7814 | 0.0295 | 0.109 |
| 70 | 25.50 | 1.1199 | 1.8537 | 3.3450 | 0.0325 | 0.0844 |
| 71 | 25.55 | 1.0399 | 1.6605 | 2.9470 | 0.0675 | 0.0921 |
| 72 | 25.74 | 0.6596 | 1.4113 | 2.8446 | 0.0842 | 0.106 |
| 73 | 25.86 | 1.2394 | 2.1227 | 3.8433 | 0.0357 | 0.0737 |
| 74 | 26.22 | 0.5851 | 1.0566 | 1.9505 | 0.0139 | 0.149 |
| 75 | 26.38 | 0.3727 | 0.7572 | 1.4513 | 0.0278 | 0.203 |
| 76 | 26.77 | 1.7786 | 2.5460 | 4.3517 | 0.0876 | 0.0604 |
| 77 | 27.31 | 0.9547 | 1.4447 | 2.5569 | 0.0738 | 0.105 |
| 78 | 27.49 | 1.5184 | 2.2437 | 4.1192 | 0.1112 | 0.0676 |
| 79 | 28.03 | 1.5599 | 2.2611 | 3.9254 | 0.0183 | 0.0698 |
| 80 | 28.69 | 0.5966 | 0.9061 | 1.5725 | 0.0130 | 0.173 |
| 81 | 28.97 | 1.3074 | 2.2555 | 4.2032 | 0.0725 | 0.0684 |
| 82 | 29.36 | 0.7877 | 1.3281 | 2.3973 | 0.1007 | 0.111 |
| 83 | 29.67 | 1.0352 | 1.6780 | 3.7105 | 0.0193 | 0.0938 |
| 84 | 29.84 | 1.0682 | 1.7746 | 3.2856 | 0.0009 | 0.0896 |
| 85 | 30.00 | 0.8091 | 1.3571 | 2.5608 | 0.3007 | 0.0960 |
| 86 | 30.17 | 0.5729 | 0.9219 | 1.6820 | 0.4522 | 0.116 |
| 87 | 30.46 | 1.0136 | 1.8926 | 3.5905 | 0.6657 | 0.0622 |
| 88 | 31.09 | 1.0688 | 2.1402 | 4.3045 | 0.2056 | 0.0678 |
| 89 | 31.39 | 0.8952 | 1.3812 | 2.4425 | 0.1300 | 0.105 |
| 90 | 31.60 | 1.2126 | 1.9685 | 3.5521 | 0.2042 | 0.0733 |
| 91 | 31.72 | 1.4951 | 2.2010 | 3.7947 | 0.1728 | 0.0670 |
| 92 | 31.99 | 1.1589 | 1.8658 | 3.6992 | 0.1372 | 0.0795 |
| 93 | 32.23 | 0.8369 | 1.1303 | 1.8903 | 0.0000 | 0.141 |
| 94 | 32.42 | 0.8832 | 1.3114 | 2.4146 | 0.1500 | 0.109 |
| 95 | 32.83 | 1.6927 | 2.8997 | 5.1769 | 0.0069 | 0.0548 |
| 96 | 33.35 | 1.9438 | 3.0782 | 5.3253 | 0.2722 | 0.0475 |
| 97 | 33.52 | 0.8245 | 1.3467 | 2.4888 | 0.0000 | 0.118 |
| 98 | 33.71 | 0.4749 | 0.9482 | 2.6345 | the rule fails | none |
| 99 | 34.09 | 2.4853 | 3.5221 | 6.0301 | the rule fails | none |
| 100 | 35.43 | 2.9214 | 4.9500 | 8.9190 | 0.5676 | 0.0288 |
| 101 | 37.10 | 0.6341 | 0.9297 | 1.7085 | 1.3079 | 0.0711 |
| 102 | 38.80 | 4.2946 | 5.6365 | 8.8333 | the rule fails | none |
| 103 | 43.03 | 2.4957 | 3.4021 | 5.3813 | 0.7315 | 0.0385 |
| 104 | 44.57 | 1.6615 | 2.2448 | 3.4913 | the rule fails | none |
| 105 | 48.37 | 1.1883 | 1.4016 | 2.0178 | 1.0003 | 0.0663 |
| 106 | 49.29 | 0.4164 | 0.5402 | 0.8334 | 0.1982 | 0.216 |
| 107 | 51.61 | 1.4046 | 1.6354 | 2.2920 | the rule fails | none |
| 108 | 53.41 | 1.8843 | 3.2630 | 5.7559 | 1.1515 | 0.0361 |
| 109 | 53.46 | 2.7466 | 3.1726 | 4.3904 | the rule fails | none |
| 110 | 54.45 | 0.8098 | 2.1293 | 4.3970 | 0.7044 | 0.0562 |
| 111 | 56.36 | 2.9205 | 5.2987 | 9.1997 | 0.0000 | 0.0300 |
| 112 | 56.48 | 0.5233 | 0.7374 | 1.1524 | the rule fails | none |
| 113 | 57.24 | 0.2229 | 0.3814 | 0.6640 | 1.8128 | 0.0725 |
| 114 | 57.43 | 0.3668 | 0.5951 | 1.0025 | 0.0042 | 0.266 |
| 115 | 57.56 | 0.3555 | 0.4658 | 0.6969 | 0.2158 | 0.234 |
| 116 | 58.04 | 2.5710 | 5.7996 | 11.2053 | the rule fails | none |
| 117 | 58.95 | 0.5108 | 0.8457 | 1.4207 | 0.0076 | 0.187 |
| 118 | 59.60 | 0.3710 | 0.5237 | 0.8093 | 1.0783 | 0.0993 |
| 119 | 59.81 | 0.9133 | 1.1324 | 1.6085 | 0.0000 | 0.141 |
| 120 | 60.00 | 1.1850 | 1.2788 | 1.6097 | the rule fails | none |
| 121 | 60.02 | 2.1420 | 2.3021 | 2.8912 | the rule fails | none |
| 122 | 60.10 | 2.0588 | 2.3087 | 3.0077 | 0.4412 | 0.0579 |
| 123 | 60.74 | 0.1103 | 0.1989 | 0.3465 | the rule fails | none |
| 124 | 60.90 | 0.2085 | 0.3830 | 0.6685 | the rule fails | none |
| 125 | 61.03 | 0.8558 | 1.0668 | 1.5147 | the rule fails | none |
| 126 | 61.12 | 0.4836 | 0.7294 | 1.1625 | the rule fails | none |
| 127 | 61.45 | 0.4324 | 0.6519 | 1.0400 | 0.8226 | 0.108 |
| 128 | 61.72 | 0.4035 | 0.6551 | 1.0810 | 0.0792 | 0.217 |
| 129 | 62.16 | 1.2070 | 1.9806 | 3.2893 | 1.2479 | 0.0493 |
| 130 | 62.45 | 0.4375 | 0.5706 | 0.8257 | the rule fails | none |
| 131 | 62.72 | 0.4543 | 0.6204 | 0.9300 | 0.0032 | 0.255 |
| 132 | 62.75 | 0.1266 | 0.1779 | 0.2719 | the rule fails | none |
| 133 | 63.00 | 0.5154 | 0.6513 | 0.9235 | the rule fails | none |
| 134 | 63.29 | 0.6076 | 0.7990 | 1.1611 | the rule fails | none |
| 135 | 63.37 | 1.0909 | 1.1762 | 1.4574 | 0.0000 | 0.135 |
| 136 | 63.38 | 15.2488 | 15.5470 | 18.1531 | the rule fails | none |
| 137 | 63.79 | 0.7938 | 0.9136 | 1.1975 | the rule fails | none |
| 138 | 64.66 | 0.1337 | 0.1859 | 0.2810 | the rule fails | none |

Over the whole mesh at 300 K, with the branches numbered by frequency and the means weighted by heat capacity:

| Branch | Mean THz | Heat capacity (kJ/(m³ K)) | Mean speed (km/s) | Mean width (THz) | Particle conductivity (mW/(m K)) |
| --- | --- | --- | --- | --- | --- |
| 1 | 1.33 | 39.7 | 1.155 | 0.0351 | 201.9 |
| 2 | 1.47 | 39.7 | 1.223 | 0.0355 | 269.3 |
| 3 | 1.70 | 39.6 | 0.882 | 0.0395 | 148.5 |
| 4 | 1.83 | 40.0 | 0.622 | 0.0415 | 31.2 |
| 5 | 1.95 | 40.0 | 0.532 | 0.0426 | 21.7 |
| 6 | 2.07 | 40.0 | 0.629 | 0.0456 | 28.1 |
| 7 | 2.19 | 39.9 | 0.554 | 0.0473 | 20.3 |
| 8 | 2.30 | 39.9 | 0.554 | 0.0474 | 17.6 |
| 9 | 2.40 | 39.8 | 0.455 | 0.0478 | 12.6 |
| 10 | 2.51 | 39.8 | 0.523 | 0.0420 | 18.3 |
| 11 | 2.64 | 39.7 | 0.538 | 0.0467 | 16.6 |
| 12 | 2.75 | 39.7 | 0.582 | 0.0477 | 18.5 |
| 13 | 2.87 | 39.6 | 0.408 | 0.0559 | 9.1 |
| 14 | 2.99 | 39.6 | 0.403 | 0.0467 | 10.7 |
| 15 | 3.07 | 39.5 | 0.438 | 0.0458 | 10.8 |
| 16 | 3.19 | 39.5 | 0.438 | 0.0517 | 10.3 |
| 17 | 3.31 | 39.4 | 0.411 | 0.0522 | 8.8 |
| 18 | 3.42 | 39.3 | 0.413 | 0.0630 | 7.6 |
| 19 | 3.53 | 39.3 | 0.327 | 0.0690 | 4.0 |
| 20 | 3.63 | 39.2 | 0.353 | 0.0660 | 4.9 |
| 21 | 3.75 | 39.1 | 0.376 | 0.0623 | 5.9 |
| 22 | 3.88 | 39.1 | 0.284 | 0.0749 | 2.9 |
| 23 | 3.97 | 39.0 | 0.308 | 0.0726 | 3.3 |
| 24 | 4.09 | 38.9 | 0.295 | 0.0695 | 3.1 |
| 25 | 4.22 | 38.8 | 0.365 | 0.0899 | 3.7 |
| 26 | 4.36 | 38.7 | 0.343 | 0.0824 | 4.0 |
| 27 | 4.50 | 38.6 | 0.357 | 0.0773 | 4.0 |
| 28 | 4.61 | 38.6 | 0.373 | 0.0928 | 3.5 |
| 29 | 4.93 | 38.3 | 0.315 | 0.1232 | 1.9 |
| 30 | 5.25 | 38.0 | 0.238 | 0.1326 | 1.1 |
| 31 | 8.35 | 34.8 | 0.349 | 2.0075 | 0.1 |
| 32 | 9.01 | 34.0 | 0.317 | 1.5612 | 0.1 |
| 33 | 10.28 | 32.3 | 0.413 | 1.1456 | 0.4 |
| 34 | 10.64 | 31.9 | 0.341 | 1.8093 | 0.2 |
| 35 | 11.26 | 31.0 | 0.589 | 2.5521 | 0.3 |
| 36 | 11.69 | 30.4 | 0.403 | 2.2219 | 0.1 |
| 37 | 12.94 | 28.6 | 0.561 | 2.2227 | 0.3 |
| 38 | 13.30 | 28.0 | 0.577 | 2.0435 | 0.3 |
| 39 | 13.60 | 27.6 | 0.396 | 1.7001 | 0.2 |
| 40 | 13.87 | 27.2 | 0.386 | 1.6084 | 0.2 |
| 41 | 14.15 | 26.8 | 0.405 | 1.7349 | 0.1 |
| 42 | 14.37 | 26.4 | 0.412 | 1.7408 | 0.2 |
| 43 | 14.69 | 26.0 | 0.482 | 1.8741 | 0.2 |
| 44 | 15.11 | 25.3 | 0.433 | 2.0601 | 0.1 |
| 45 | 15.52 | 24.7 | 0.520 | 1.8272 | 0.2 |
| 46 | 15.86 | 24.2 | 0.390 | 2.0823 | 0.1 |
| 47 | 16.63 | 23.1 | 0.373 | 3.4606 | 0.1 |
| 48 | 17.11 | 22.4 | 0.558 | 2.4357 | 0.2 |
| 49 | 17.53 | 21.8 | 0.732 | 3.9955 | 0.3 |
| 50 | 18.09 | 21.0 | 0.214 | 2.6209 | 0.0 |
| 51 | 18.58 | 20.3 | 0.339 | 1.9217 | 0.1 |
| 52 | 18.97 | 19.7 | 0.531 | 2.0885 | 0.2 |
| 53 | 19.32 | 19.2 | 0.374 | 2.5347 | 0.1 |
| 54 | 19.72 | 18.7 | 0.454 | 2.9934 | 0.1 |
| 55 | 20.31 | 17.9 | 0.296 | 2.0032 | 0.1 |
| 56 | 20.64 | 17.4 | 0.405 | 1.0430 | 0.2 |
| 57 | 20.84 | 17.2 | 0.379 | 1.5105 | 0.1 |
| 58 | 21.08 | 16.9 | 0.553 | 1.6424 | 0.2 |
| 59 | 21.33 | 16.6 | 0.327 | 1.5567 | 0.1 |
| 60 | 21.58 | 16.2 | 0.206 | 1.2088 | 0.0 |
| 61 | 21.79 | 16.0 | 0.138 | 1.2003 | 0.0 |
| 62 | 22.55 | 15.0 | 0.471 | 1.7045 | 0.1 |
| 63 | 22.72 | 14.8 | 0.222 | 1.1191 | 0.0 |
| 64 | 23.31 | 14.1 | 0.251 | 1.6309 | 0.0 |
| 65 | 23.57 | 13.8 | 0.242 | 1.7238 | 0.0 |
| 66 | 24.20 | 13.1 | 0.212 | 2.0187 | 0.0 |
| 67 | 24.48 | 12.8 | 0.156 | 1.6403 | 0.0 |
| 68 | 24.80 | 12.5 | 0.321 | 1.5233 | 0.1 |
| 69 | 24.96 | 12.3 | 0.316 | 1.6557 | 0.0 |
| 70 | 25.38 | 11.9 | 0.322 | 1.3783 | 0.1 |
| 71 | 25.51 | 11.7 | 0.330 | 1.2865 | 0.1 |
| 72 | 25.63 | 11.6 | 0.331 | 1.4199 | 0.1 |
| 73 | 25.88 | 11.4 | 0.229 | 2.0788 | 0.0 |
| 74 | 26.05 | 11.2 | 0.340 | 1.4041 | 0.1 |
| 75 | 26.42 | 10.8 | 0.161 | 1.4091 | 0.0 |
| 76 | 26.65 | 10.6 | 0.232 | 1.9375 | 0.0 |
| 77 | 27.35 | 10.0 | 0.312 | 1.5982 | 0.0 |
| 78 | 27.53 | 9.8 | 0.208 | 2.0797 | 0.0 |
| 79 | 28.08 | 9.3 | 0.188 | 2.1473 | 0.0 |
| 80 | 28.50 | 9.0 | 0.302 | 1.3977 | 0.0 |
| 81 | 28.94 | 8.6 | 0.329 | 1.9526 | 0.0 |
| 82 | 29.21 | 8.4 | 0.314 | 1.5886 | 0.0 |
| 83 | 29.46 | 8.2 | 0.436 | 1.6959 | 0.1 |
| 84 | 29.73 | 8.0 | 0.139 | 2.7844 | 0.0 |
| 85 | 30.05 | 7.7 | 0.105 | 1.6591 | 0.0 |
| 86 | 30.15 | 7.7 | 0.068 | 2.0593 | 0.0 |
| 87 | 30.46 | 7.4 | 0.086 | 2.0376 | 0.0 |
| 88 | 31.07 | 7.0 | 0.101 | 3.1334 | 0.0 |
| 89 | 31.43 | 6.8 | 0.100 | 1.5825 | 0.0 |
| 90 | 31.62 | 6.6 | 0.061 | 2.1707 | 0.0 |
| 91 | 31.80 | 6.5 | 0.191 | 2.6269 | 0.0 |
| 92 | 32.11 | 6.3 | 0.235 | 2.0497 | 0.0 |
| 93 | 32.41 | 6.1 | 0.300 | 1.3028 | 0.0 |
| 94 | 32.53 | 6.1 | 0.213 | 1.6757 | 0.0 |
| 95 | 32.91 | 5.8 | 0.167 | 3.3253 | 0.0 |
| 96 | 33.28 | 5.6 | 0.149 | 3.4969 | 0.0 |
| 97 | 33.44 | 5.5 | 0.123 | 1.3662 | 0.0 |
| 98 | 33.70 | 5.4 | 0.050 | the rule fails | 0.0 |
| 99 | 34.10 | 5.2 | 0.027 | the rule fails | 0.0 |
| 100 | 35.47 | 4.5 | 0.082 | 4.7454 | 0.0 |
| 101 | 37.00 | 3.8 | 0.172 | 2.3573 | 0.0 |
| 102 | 38.81 | 3.1 | 0.065 | the rule fails | 0.0 |
| 103 | 42.92 | 2.0 | 0.210 | 5.3758 | 0.0 |
| 104 | 44.62 | 1.6 | 0.087 | the rule fails | 0.0 |
| 105 | 48.49 | 1.0 | 0.250 | 2.5929 | 0.0 |
| 106 | 49.23 | 1.0 | 0.087 | 4.0482 | 0.0 |
| 107 | 51.61 | 0.7 | 0.049 | the rule fails | 0.0 |
| 108 | 53.35 | 0.6 | 0.245 | 4.9007 | 0.0 |
| 109 | 53.48 | 0.6 | 0.156 | the rule fails | 0.0 |
| 110 | 54.57 | 0.5 | 0.542 | 2.4765 | 0.0 |
| 111 | 56.46 | 0.4 | 0.103 | 5.4127 | 0.0 |
| 112 | 56.57 | 0.4 | 0.294 | the rule fails | 0.0 |
| 113 | 57.17 | 0.4 | 0.185 | 2.0043 | 0.0 |
| 114 | 57.58 | 0.3 | 0.231 | 2.3067 | 0.0 |
| 115 | 57.77 | 0.3 | 0.355 | 1.9937 | 0.0 |
| 116 | 58.08 | 0.3 | 0.133 | the rule fails | 0.0 |
| 117 | 59.10 | 0.3 | 0.259 | 2.3084 | 0.0 |
| 118 | 59.69 | 0.3 | 0.177 | 2.8016 | 0.0 |
| 119 | 59.90 | 0.3 | 0.121 | 2.9007 | 0.0 |
| 120 | 60.02 | 0.3 | 0.074 | the rule fails | 0.0 |
| 121 | 60.06 | 0.3 | 0.099 | the rule fails | 0.0 |
| 122 | 60.28 | 0.2 | 0.374 | 2.4106 | 0.0 |
| 123 | 60.76 | 0.2 | 0.068 | the rule fails | 0.0 |
| 124 | 60.90 | 0.2 | 0.120 | the rule fails | 0.0 |
| 125 | 61.02 | 0.2 | 0.100 | the rule fails | 0.0 |
| 126 | 61.08 | 0.2 | 0.099 | the rule fails | 0.0 |
| 127 | 61.40 | 0.2 | 0.140 | 2.1499 | 0.0 |
| 128 | 61.76 | 0.2 | 0.090 | 3.4398 | 0.0 |
| 129 | 62.22 | 0.2 | 0.169 | 4.2766 | 0.0 |
| 130 | 62.42 | 0.2 | 0.120 | the rule fails | 0.0 |
| 131 | 62.67 | 0.2 | 0.132 | 1.4326 | 0.0 |
| 132 | 62.74 | 0.2 | 0.033 | the rule fails | 0.0 |
| 133 | 63.02 | 0.2 | 0.065 | the rule fails | 0.0 |
| 134 | 63.24 | 0.2 | 0.137 | the rule fails | 0.0 |
| 135 | 63.32 | 0.2 | 0.106 | 4.9842 | 0.0 |
| 136 | 63.39 | 0.2 | 0.034 | the rule fails | 0.0 |
| 137 | 63.79 | 0.2 | 0.015 | the rule fails | 0.0 |
| 138 | 64.66 | 0.1 | 0.015 | the rule fails | 0.0 |

The heat capacity comes to 2.30 MJ/(m³ K), and the last column to 0.910 W/(m K). The mean mode moves at 0.43 km/s and has a width of 1.0 THz, against a mean spacing between branches of 64.66/138 = 0.47 THz. Weighted by the particle conductivity, the median speed is 1.81 km/s, the median lifetime 8.0 ps and the median mean free path 15 nm.

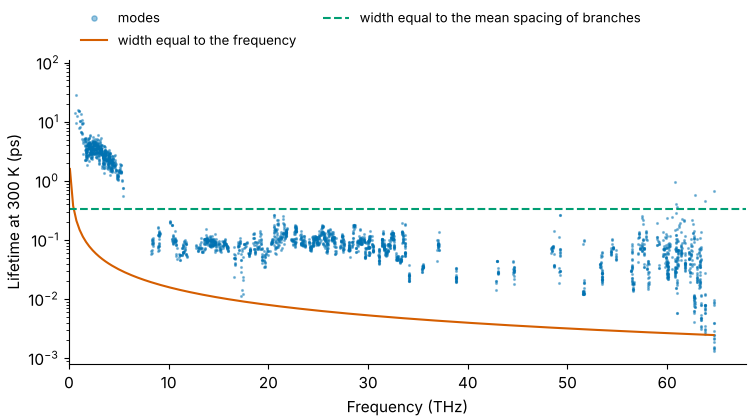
The lifetimes at 300 K of 2,500 modes of S10, picked at random from the mesh's distinct wave vectors. Modes below the dashed line overlap their neighbours, as do some above it where branches crowd. Below the solid line a mode would hardly oscillate, and 8 of those drawn lie there. The short lifetimes in flat branches from 33.7 THz up are probably artefacts of the rule for isotopes, which fails there.

#### The conductivity

Conductivities are in W/(m K). x, y and z are the Cartesian axes in which the conventional cell's unit vectors are a = (1.000, −0.002, 0.002), b = (−0.255, 0.967, 0.000), c = (−0.028, −0.289, 0.957).

| T (K) | xx | yy | zz | yz | xz | xy | Mean as particles | Mean between branches | Mean in total | Width ÷ frequency, capped at 100%, mean by heat capacity |
| --- | --- | --- | --- | --- | --- | --- | --- | --- | --- | --- |
| 50 | 13.377 | 8.449 | 6.579 | 0.551 | −0.087 | −0.255 | 9.432 | 0.037 | 9.468 | 0.2% |
| 100 | 5.618 | 3.314 | 2.683 | 0.186 | 0.002 | −0.083 | 3.778 | 0.093 | 3.872 | 0.7% |
| 150 | 3.404 | 2.059 | 1.702 | 0.110 | 0.006 | −0.038 | 2.225 | 0.163 | 2.388 | 1.8% |
| 200 | 2.449 | 1.545 | 1.309 | 0.077 | 0.009 | −0.019 | 1.524 | 0.244 | 1.768 | 3.4% |
| 300 | 1.709 | 1.171 | 1.052 | 0.043 | 0.012 | −0.002 | 0.910 | 0.401 | 1.311 | 6.5% |
| 400 | 1.462 | 1.064 | 1.004 | 0.025 | 0.014 | 0.007 | 0.644 | 0.533 | 1.177 | 9.3% |
| 500 | 1.368 | 1.033 | 1.012 | 0.013 | 0.015 | 0.013 | 0.498 | 0.639 | 1.138 | 11.8% |
| 600 | 1.332 | 1.029 | 1.034 | 0.004 | 0.016 | 0.018 | 0.407 | 0.725 | 1.132 | 14.0% |
| 750 | 1.319 | 1.038 | 1.071 | −0.005 | 0.017 | 0.022 | 0.320 | 0.823 | 1.142 | 17.2% |
| 900 | 1.320 | 1.049 | 1.104 | −0.010 | 0.018 | 0.025 | 0.263 | 0.894 | 1.158 | 20.2% |

At 300 K the principal values are 1.04, 1.19 and 1.71, and the terms between branches give 31% of the mean. From 300 to 600 K the mean goes as T to the power −0.21, where particles with a classical heat capacity would give −1. The value at 50 K hangs on few modes, and is the least sure.

With the heat capacity C, the mean conductivity gives the diffusivity κ/C, which sets how fast a change of temperature spreads, and the effusivity √(κC), which sets how much heat a surface takes up.

| T (K) | κ (W/(m K)) | C (MJ/(m³ K)) | Diffusivity (mm²/s) | Effusivity (W √s/(m² K)) |
| --- | --- | --- | --- | --- |
| 100 | 3.87 | 1.06 | 3.64 | 2030 |
| 300 | 1.31 | 2.30 | 0.569 | 1740 |
| 600 | 1.13 | 3.67 | 0.308 | 2040 |

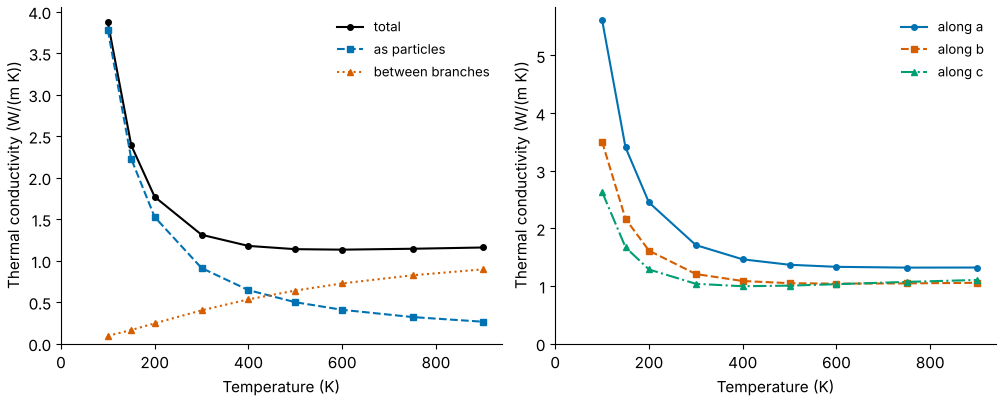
The lattice's thermal conductivity of S10, from the first run (on a mesh, with Lorentzian lines), as the mean over directions with its two parts (left), and in total along the conventional cell's axes (right).

#### Which phonons carry it

| Frequency (THz) | Particle conductivity at 300 K (mW/(m K)) |
| --- | --- |
| 0.00 to 3.23 | 841.8 |
| 3.23 to 6.47 | 62.4 |
| 6.47 to 9.70 | 0.3 |
| 9.70 to 12.93 | 1.1 |
| 12.93 to 16.17 | 1.8 |
| 16.17 to 19.40 | 0.9 |
| 19.40 to 22.63 | 0.9 |
| 22.63 to 25.87 | 0.5 |
| 25.87 to 29.10 | 0.3 |
| 29.10 to 32.33 | 0.1 |
| 32.33 to 35.57 | 0.0 |
| 35.57 to 38.80 | 0.0 |
| 38.80 to 42.03 | 0.0 |
| 42.03 to 45.27 | 0.0 |
| 45.27 to 48.50 | 0.0 |
| 48.50 to 51.73 | 0.0 |
| 51.73 to 54.97 | 0.0 |
| 54.97 to 58.20 | 0.0 |
| 58.20 to 61.43 | 0.0 |
| 61.43 to 64.67 | 0.0 |

| Mean free path up to (nm) | Share of the particle conductivity |
| --- | --- |
| 0.060 | 0.4% |
| 0.12 | 0.6% |
| 0.24 | 0.7% |
| 0.48 | 1.1% |
| 0.96 | 3.9% |
| 1.9 | 11.4% |
| 3.9 | 26.9% |
| 7.7 | 38.1% |
| 15 | 50.6% |
| 31 | 72.0% |
| 62 | 95.1% |

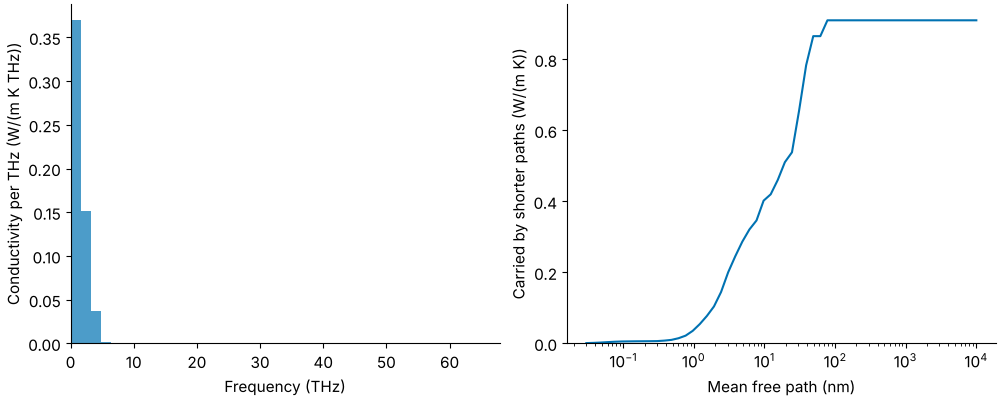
Which phonons of S10 carry the particle part of the conductivity at 300 K, by frequency (left) and accumulated over mean free path (right). Half of it comes from under 1.3 THz, and half from paths shorter than 15 nm.

Walls a distance L apart add a rate of about v/L to each mode. This is the mean conductivity with them, taking the terms between branches as unchanged, beside that of an isotopically pure crystal.

| T (K) | Large crystal | L = 10 nm | L = 30 nm | L = 100 nm | L = 1,000 nm | No isotopes |
| --- | --- | --- | --- | --- | --- | --- |
| 100 | 3.87 | 0.962 | 1.64 | 2.50 | 3.61 | 3.88 |
| 300 | 1.31 | 0.834 | 1.01 | 1.18 | 1.29 | 1.31 |
| 600 | 1.13 | 0.977 | 1.05 | 1.10 | 1.13 | 1.13 |

#### Convergence

At 300 K, as means over directions in W/(m K):

| Run | Wave vectors | Range of the constants (Å) | As particles | Between branches | Total |
| --- | --- | --- | --- | --- | --- |
| Main | 84 | 4.57 | 0.910 | 0.401 | 1.311 |
| Coarser mesh | 45 | 4.57 | 0.742 | 0.404 | 1.146 |
| Coarser mesh and shorter range | 45 | 3.75 | 0.756 | 0.402 | 1.158 |

The bar below also uses the test against r²SCAN+rVV10 that was made for the thermal expansion, in which the potential's harmonic forces were 1.01 times DFT's, and its anharmonic ones 0.98 times.

The runs' differences give an error bar on the mean at 300 K. Where the finer mesh gives more, what a mesh misses is taken to go as its spacing. The particle part goes as the harmonic constants to the power 3.5, over the square of the cubic ones, and the coherence roughly as the root of the harmonic ones. Scaling each set to match DFT's forces gives the last two rows.

| Source | Arithmetic | Change (W/(m K)) |
| --- | --- | --- |
| Mesh, carried on to an endless one | (1.311 − 1.146)/(∛(84/45) − 1) | 0.713 |
| Range of the constants | 1.158 − 1.146 | 0.012 |
| The potential against DFT, in the particle part | 0.910 × (0.98²/1.01^3.5 − 1) | −0.066 |
| The potential against DFT, in the coherence | 0.401 × (1/√1.01 − 1) | −0.002 |

The root of the sum of their squares is 0.716 W/(m K).

A finite mesh misses the longest sound waves, and relaxation times treat collisions that keep the crystal momentum as if they resisted the flow. Both tend to make the value too low, and leaving out four-phonon scattering and defects makes it too high.

### The polymorph's values

At 300 K the mean is 1.3 ± 0.7 W/(m K). That bar is the mean's alone, and covers the mesh and the range of the third-order constants, and the potential's difference from DFT. It doesn't cover the harmonic supercell's size, four-phonon scattering, the shift of frequencies with temperature or defects, which may matter more.

At 300 K S10 conducts 1.71, 1.21 and 1.04 W/(m K) along its conventional axes a, b and c. Half of its particle part comes from mean free paths under 15 nm, and grains of 30 nm would bring the mean down to 1.01 W/(m K).

In S10 a coarser mesh changes the value at 300 K by −13%, so it isn't converged to better than that. In S10 45% of the rms force at 600 K isn't harmonic, so its values at that temperature and above are rough. For Ho in S10 48% of the rms force isn't harmonic at 100 K, so that element's motion is rough from there. No separate long-range electric term is added to the phonons, so the splitting of longitudinal from transverse optical modes is missing at Γ and rough near it. The values are for a perfect crystal, and assume that the phase survives at each temperature.



## Inelastic neutron scattering of polymorph S10

The phonons here are calculated in the learned interatomic potential that was used for the structure search.

A neutron that creates a phonon loses that phonon's energy, so the scattering at each momentum transfer Q maps the spectrum. For one mode of angular frequency ω and eigenvector e, the strength is |Σ b·exp(−Q·U·Q/2)·(Q·e)/√m|²·(n + 1)·ħ/(2ω). Σ runs over the primitive cell's N atoms, b is the natural element's coherent scattering length in pymatgen's table, U the atom's mean square displacement, m its mass and n the mode's occupation. The dynamical matrix is taken at Q with the atoms' positions in its phases, so e already holds the phase factor through which the atoms interfere. S(Q, E) is the sum of the strengths in an energy bin, averaged over the directions of Q, and divided by N and by the bin's width. Modes under 0.1 THz are left out.

### Polymorph S10

The phonons are the learned potential's, from a supercell of 690 atoms. In each of 40 shells of Q, 0.25 1/Å thick, 100 vectors were drawn at random. The table gives S(Q, E) in thousandths of fm² per meV and atom, averaged over ranges of Q in 1/Å. Empty rows are skipped. Below the optical modes the scattering comes from few of the vectors, and is the least sure. Warming fills the low modes, but its thermal factor also weakens every one-phonon line, so the warm spectrum can lie under the cold one at high energies.

| Energy (meV) | 20 K, Q 0 to 2 | 20 K, Q 2 to 4 | 20 K, Q 4 to 6 | 20 K, Q 6 to 8 | 20 K, Q 8 to 10 | 300 K, Q 2 to 10 |
| --- | --- | --- | --- | --- | --- | --- |
| 0.0 to 2.6 | 0.1 | 3.9 | 4.6 | 5.7 | 8.8 | 44.1 |
| 2.6 to 5.2 | 0.4 | 4.5 | 14.0 | 28.4 | 44.5 | 107.9 |
| 5.2 to 7.8 | 1.9 | 15.0 | 37.4 | 69.5 | 88.0 | 160.2 |
| 7.8 to 10.4 | 2.6 | 20.1 | 48.7 | 90.3 | 117.3 | 167.1 |
| 10.4 to 13.0 | 2.0 | 18.1 | 38.9 | 73.3 | 97.0 | 115.1 |
| 13.0 to 15.6 | 1.6 | 17.6 | 32.1 | 60.4 | 83.9 | 87.0 |
| 15.6 to 18.2 | 1.2 | 15.3 | 27.0 | 52.5 | 70.5 | 66.7 |
| 18.2 to 20.8 | 0.7 | 7.2 | 13.4 | 26.7 | 34.7 | 30.3 |
| 20.8 to 23.4 | 0.3 | 2.8 | 5.4 | 9.6 | 13.1 | 10.8 |
| 33.8 to 36.4 | 0.4 | 14.6 | 26.1 | 30.2 | 22.9 | 19.0 |
| 36.4 to 39.0 | 0.5 | 15.1 | 24.0 | 30.3 | 22.0 | 18.3 |
| 39.0 to 41.6 | 0.0 | 0.9 | 0.5 | 0.7 | 1.1 | 0.7 |
| 41.6 to 44.2 | 0.6 | 23.9 | 38.3 | 49.3 | 34.5 | 30.0 |
| 44.2 to 46.8 | 0.5 | 9.1 | 14.9 | 18.6 | 13.4 | 11.1 |
| 46.8 to 49.4 | 0.8 | 21.2 | 29.8 | 39.4 | 28.6 | 23.8 |
| 52.0 to 54.6 | 0.6 | 14.1 | 20.9 | 27.4 | 20.6 | 16.8 |
| 54.6 to 57.2 | 1.0 | 22.6 | 35.9 | 50.3 | 38.4 | 29.5 |
| 57.2 to 59.8 | 1.3 | 28.4 | 44.0 | 57.9 | 43.9 | 34.5 |
| 59.8 to 62.4 | 0.6 | 14.9 | 25.0 | 33.9 | 25.0 | 19.3 |
| 62.4 to 65.0 | 0.8 | 17.1 | 28.9 | 36.0 | 28.5 | 21.4 |
| 65.0 to 67.6 | 0.6 | 9.6 | 16.5 | 19.7 | 14.6 | 11.8 |
| 67.6 to 70.2 | 0.8 | 9.9 | 15.8 | 21.5 | 17.2 | 12.6 |
| 70.2 to 72.8 | 1.4 | 13.2 | 24.0 | 28.7 | 23.5 | 17.0 |
| 72.8 to 75.4 | 1.0 | 11.0 | 19.6 | 23.9 | 18.9 | 14.3 |
| 75.4 to 78.0 | 1.2 | 9.5 | 17.3 | 19.6 | 15.5 | 11.9 |
| 78.0 to 80.6 | 1.9 | 13.3 | 24.9 | 31.3 | 24.0 | 17.9 |
| 80.6 to 83.2 | 1.0 | 7.6 | 13.4 | 16.9 | 12.3 | 9.4 |
| 83.2 to 85.8 | 2.1 | 15.2 | 28.8 | 34.1 | 27.3 | 19.8 |
| 85.8 to 88.4 | 3.0 | 17.7 | 32.5 | 37.4 | 30.8 | 22.1 |
| 88.4 to 91.0 | 2.4 | 16.9 | 29.0 | 34.9 | 28.9 | 20.1 |
| 91.0 to 93.6 | 0.9 | 5.2 | 9.6 | 10.7 | 9.6 | 6.7 |
| 93.6 to 96.2 | 1.4 | 8.4 | 16.0 | 19.7 | 16.4 | 11.3 |
| 96.2 to 98.8 | 1.9 | 12.6 | 22.9 | 26.1 | 22.1 | 15.2 |
| 98.8 to 101.4 | 1.5 | 10.3 | 21.6 | 25.6 | 22.1 | 14.8 |
| 101.4 to 104.0 | 2.4 | 12.3 | 24.3 | 27.3 | 24.4 | 16.2 |
| 104.0 to 106.6 | 3.8 | 16.6 | 32.9 | 35.8 | 31.5 | 20.8 |
| 106.6 to 109.2 | 3.2 | 11.6 | 24.8 | 26.5 | 24.5 | 15.6 |
| 109.2 to 111.8 | 2.6 | 8.6 | 18.6 | 20.0 | 16.6 | 11.5 |
| 111.8 to 114.4 | 2.0 | 10.2 | 21.6 | 22.7 | 20.1 | 13.9 |
| 114.4 to 117.0 | 1.4 | 4.7 | 10.6 | 11.1 | 10.2 | 6.6 |
| 117.0 to 119.6 | 2.1 | 7.2 | 15.3 | 14.7 | 14.5 | 9.2 |
| 119.6 to 122.2 | 2.4 | 10.0 | 21.8 | 22.6 | 22.9 | 14.5 |
| 122.2 to 124.8 | 4.2 | 14.3 | 32.8 | 35.9 | 33.2 | 21.0 |
| 124.8 to 127.4 | 1.1 | 5.6 | 9.3 | 12.6 | 10.5 | 6.5 |
| 127.4 to 130.0 | 1.5 | 6.3 | 14.0 | 16.5 | 14.6 | 9.7 |
| 130.0 to 132.6 | 3.1 | 12.4 | 27.1 | 31.2 | 28.6 | 18.5 |
| 132.6 to 135.2 | 3.6 | 11.4 | 25.5 | 27.0 | 26.6 | 17.0 |
| 135.2 to 137.8 | 1.5 | 7.3 | 14.8 | 18.7 | 17.3 | 11.1 |
| 137.8 to 140.4 | 3.1 | 10.0 | 21.4 | 22.7 | 21.9 | 13.5 |
| 140.4 to 143.0 | 1.0 | 4.2 | 8.9 | 11.9 | 10.7 | 7.0 |
| 145.6 to 148.2 | 0.9 | 4.1 | 8.8 | 12.1 | 11.0 | 7.4 |
| 150.8 to 153.4 | 0.7 | 3.4 | 6.9 | 8.8 | 8.4 | 5.0 |
| 153.4 to 156.0 | 0.2 | 0.8 | 1.7 | 1.8 | 1.8 | 1.1 |
| 158.6 to 161.2 | 1.0 | 3.8 | 8.2 | 10.5 | 10.3 | 6.8 |
| 176.8 to 179.4 | 0.7 | 3.6 | 8.1 | 9.8 | 10.5 | 6.7 |
| 182.0 to 184.6 | 0.2 | 2.0 | 4.2 | 5.6 | 5.3 | 3.6 |
| 184.6 to 187.2 | 0.2 | 1.6 | 3.2 | 5.1 | 4.9 | 3.1 |
| 197.5 to 200.1 | 0.1 | 0.8 | 1.9 | 2.4 | 2.7 | 1.5 |
| 200.1 to 202.7 | 0.4 | 2.7 | 5.1 | 6.2 | 6.9 | 4.1 |
| 202.7 to 205.3 | 0.5 | 2.9 | 6.9 | 8.6 | 9.7 | 5.7 |
| 213.1 to 215.7 | 0.6 | 2.8 | 6.3 | 7.4 | 8.5 | 4.6 |
| 218.3 to 220.9 | 0.2 | 2.2 | 4.7 | 6.3 | 6.2 | 3.9 |
| 220.9 to 223.5 | 0.6 | 3.7 | 8.0 | 11.4 | 11.1 | 7.0 |
| 223.5 to 226.1 | 0.2 | 2.0 | 4.1 | 5.1 | 4.7 | 3.0 |
| 226.1 to 228.7 | 0.1 | 1.0 | 1.8 | 2.7 | 2.5 | 1.5 |
| 231.3 to 233.9 | 0.6 | 4.3 | 9.1 | 11.2 | 13.0 | 7.3 |
| 233.9 to 236.5 | 0.4 | 2.9 | 5.9 | 8.6 | 8.5 | 5.0 |
| 236.5 to 239.1 | 0.6 | 4.7 | 10.8 | 14.6 | 14.6 | 8.5 |
| 239.1 to 241.7 | 0.5 | 3.7 | 7.8 | 11.7 | 10.7 | 6.5 |
| 241.7 to 244.3 | 0.1 | 1.2 | 2.6 | 3.1 | 3.7 | 2.0 |
| 244.3 to 246.9 | 0.3 | 3.0 | 6.2 | 8.8 | 8.1 | 5.2 |
| 246.9 to 249.5 | 1.5 | 10.5 | 21.8 | 30.4 | 32.0 | 18.4 |
| 249.5 to 252.1 | 0.6 | 6.2 | 12.2 | 17.7 | 18.5 | 10.4 |
| 252.1 to 254.7 | 1.0 | 7.9 | 16.1 | 22.2 | 22.4 | 13.4 |
| 254.7 to 257.3 | 0.8 | 3.5 | 7.9 | 9.4 | 10.4 | 6.0 |
| 257.3 to 259.9 | 1.5 | 8.5 | 17.7 | 24.7 | 26.6 | 14.4 |
| 259.9 to 262.5 | 2.4 | 9.1 | 21.7 | 28.1 | 30.6 | 17.3 |
| 262.5 to 265.1 | 0.7 | 2.3 | 5.9 | 6.5 | 7.7 | 4.3 |
| 265.1 to 267.7 | 0.5 | 2.3 | 5.1 | 7.0 | 7.2 | 4.0 |

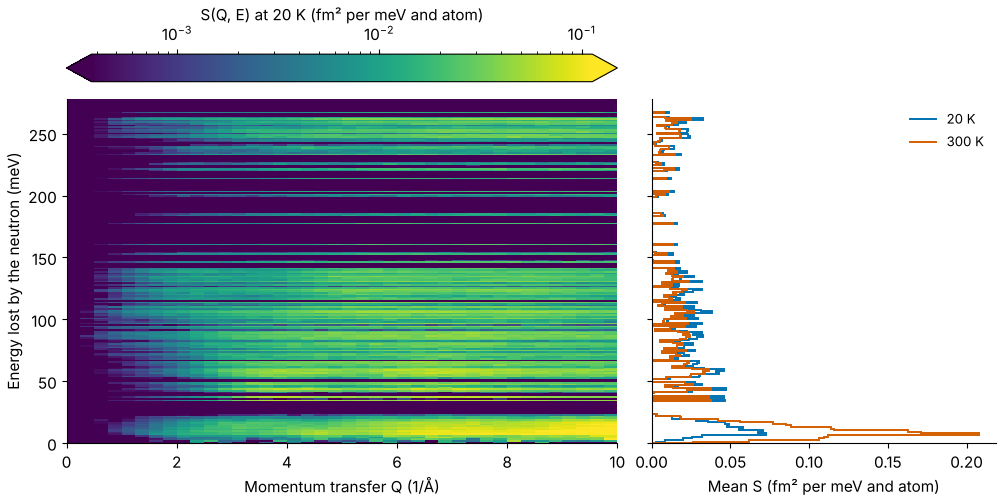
The coherent one-phonon scattering by a powder of S10 at 20 K (left, on a logarithmic scale), and its mean over Q from 2 to 10 1/Å at two temperatures (right). The speckle comes from sampling 100 vectors in each shell of Q.

These are the peaks of the mean spectrum at 20 K. A peak is a bin, 1.30 meV wide, that stands over three combined standard errors above the dip between it and any higher one. The search starts after the first bin that lies wholly above 0.1 THz, and at most the ten highest are listed.

| Energy (meV) | THz | S (fm² per meV and atom) | Standard error of S over ten batches of directions |
| --- | --- | --- | --- |
| 7.1 | 1.73 | 0.0727 | ±0.0016 |
| 9.7 | 2.36 | 0.0708 | ±0.0007 |
| 34.4 | 8.33 | 0.0465 | ±0.0007 |
| 37.0 | 8.96 | 0.0457 | ±0.0011 |
| 43.5 | 10.53 | 0.0473 | ±0.0011 |
| 59.1 | 14.30 | 0.0460 | ±0.0004 |
| 86.4 | 20.90 | 0.0325 | ±0.0004 |
| 89.0 | 21.53 | 0.0322 | ±0.0003 |
| 105.9 | 25.61 | 0.0382 | ±0.0006 |
| 261.9 | 63.32 | 0.0327 | ±0.0004 |

### Limits

As a test, six supercells were drawn from the harmonic phonons' own distribution of displacements, with zero-point motion. This is the rms force that the harmonic constants miss in them, as a share of the whole, at the first of 100, 300 and 600 K where it passes 40%. A large share need not shift an element's mean frequency much.

| T (K) | All atoms of S10 | H | Ho | Re |
| --- | --- | --- | --- | --- |
| 100 | 35% | 34% | 48% | 36% |
| 600 | 45% | 45% | 57% | 43% |

The bars cover the sampling alone. Incoherent scattering, absorption, scattering by several phonons and the modes' widths are left out, as is which Q and E an instrument can reach. In S10 45% of the rms force at 600 K isn't harmonic, so its values at that temperature and above are rough. For Ho in S10 48% of the rms force isn't harmonic at 100 K, so that element's motion is rough from there. No separate long-range electric term is added to the phonons, so the splitting of longitudinal from transverse optical modes is missing at Γ and rough near it. Ordinary hydrogen scatters mostly incoherently, so a measured spectrum would follow its own motion instead.

## Powder patterns and thermal motion of polymorph S10

DFT here is VASP in r²SCAN+rVV10.

The phonons here are calculated in the learned interatomic potential that was used for the structure search.

A powder pattern is how a laboratory would recognise the phase. The lines' places follow from the cell by Bragg's law, λ = 2d sin θ, and their strengths from the structure factor F = Σ f·exp(−2π² g·U·g)·exp(2πi g·r), summed over the atoms. Here g is the reciprocal vector of length 1/d, r an atom's place, U its tensor of mean square displacements, and f its scattering strength. For X-rays f starts at the atomic number and falls with sin θ/λ, and for neutrons it's a fixed length, which doesn't grow with the atomic number. Both come from standard tables for neutral, natural atoms. The wavelength is set to λ = 1.5406 Å (copper Kα₁) throughout.

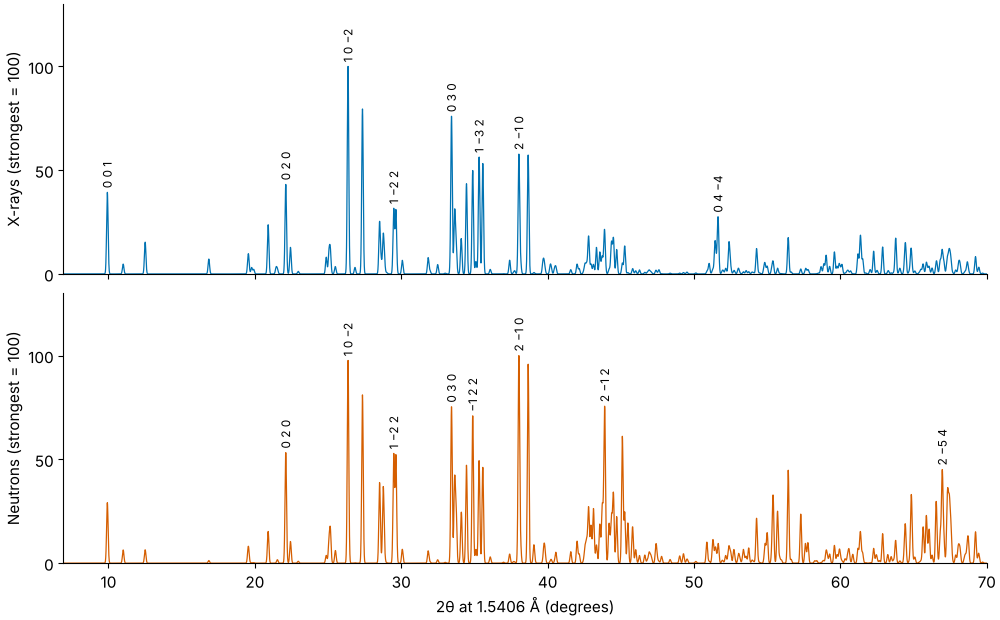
The calculated powder pattern of S10, for X-rays (top) and neutrons (bottom). Lines are given a full width of 0.12°, and some strong peaks are labelled, in the conventional cell of S10, by the reflection that adds the most at their top.

### Polymorph S10

DFT's static cell, in P1, has a = 4.684, b = 8.614 and c = 9.235 Å, with α = 105.7°, β = 91.8° and γ = 104.9°. The thermal strain comes from the learned potential's phonons in twelve strained cells. To first order it is the elastic compliance times Σ E·γ/V, where E is a mode's energy with its zero-point part, γ its Grüneisen tensor and V the volume. At 300 K that gives 1.02%, 0.89% and 0.85% along a, b and c. The cell then has a = 4.731, b = 8.691 and c = 9.314 Å, with α = 105.7°, β = 92.1° and γ = 105.0°, which is 2.7% larger in volume. The fractional coordinates are left as DFT's.

#### Thermal motion

An atom of mass m has U = Σ E·e·e*/(m·ω²), averaged over the mesh's wave vectors and summed over the branches, where E is a mode's energy with its zero-point part and e the atom's part of its eigenvector. These come from the learned potential's harmonic phonons, on a mesh of 10×6×6. A finite mesh misses a little of the longest waves' motion. At 300 K the distinct sites have the following, in Å², with B = 8π²U for the mean.

| Element and Wyckoff letter | x | y | z | Least U | Middle | Greatest | Mean U | B |
| --- | --- | --- | --- | --- | --- | --- | --- | --- |
| H a | 0.0270 | 0.6943 | 0.0203 | 0.0134 | 0.0293 | 0.0360 | 0.0262 | 2.07 |
| H a | 0.9265 | 0.7469 | 0.2179 | 0.0128 | 0.0277 | 0.0415 | 0.0273 | 2.16 |
| H a | 0.0123 | 0.9155 | 0.9554 | 0.0128 | 0.0311 | 0.0404 | 0.0281 | 2.22 |
| H a | 0.7009 | 0.2658 | 0.7397 | 0.0121 | 0.0281 | 0.0354 | 0.0252 | 1.99 |
| H a | 0.1788 | 0.0449 | 0.5862 | 0.0120 | 0.0233 | 0.0454 | 0.0269 | 2.12 |
| H a | 0.3274 | 0.5165 | 0.9994 | 0.0127 | 0.0294 | 0.0547 | 0.0322 | 2.55 |
| H a | 0.3103 | 0.2987 | 0.7366 | 0.0117 | 0.0275 | 0.0341 | 0.0244 | 1.93 |
| H a | 0.7661 | 0.9543 | 0.5956 | 0.0123 | 0.0202 | 0.0674 | 0.0333 | 2.63 |
| H a | 0.5744 | 0.4920 | 0.1780 | 0.0120 | 0.0353 | 0.0430 | 0.0301 | 2.38 |
| H a | 0.6828 | 0.8175 | 0.0433 | 0.0129 | 0.0227 | 0.0795 | 0.0384 | 3.03 |
| H a | 0.4877 | 0.7126 | 0.1928 | 0.0132 | 0.0290 | 0.0459 | 0.0294 | 2.32 |
| H a | 0.8957 | 0.4844 | 0.0698 | 0.0121 | 0.0281 | 0.0400 | 0.0267 | 2.11 |
| H a | 0.4422 | 0.9781 | 0.7883 | 0.0144 | 0.0192 | 0.0436 | 0.0257 | 2.03 |
| H a | 0.6690 | 0.5023 | 0.8831 | 0.0122 | 0.0327 | 0.0391 | 0.0280 | 2.21 |
| H a | 0.0659 | 0.2930 | 0.0835 | 0.0124 | 0.0305 | 0.0368 | 0.0265 | 2.10 |
| H a | 0.0299 | 0.2924 | 0.8867 | 0.0120 | 0.0320 | 0.0345 | 0.0262 | 2.07 |
| H a | 0.5466 | 0.9665 | 0.4337 | 0.0127 | 0.0292 | 0.0586 | 0.0335 | 2.64 |
| H a | 0.9937 | 0.0277 | 0.8225 | 0.0135 | 0.0211 | 0.0406 | 0.0251 | 1.98 |
| H a | 0.0277 | 0.7513 | 0.5538 | 0.0115 | 0.0513 | 0.0725 | 0.0451 | 3.56 |
| H a | 0.8737 | 0.7603 | 0.7658 | 0.0154 | 0.0174 | 0.0324 | 0.0217 | 1.72 |
| H a | 0.1822 | 0.8582 | 0.4058 | 0.0126 | 0.0264 | 0.0454 | 0.0281 | 2.22 |
| H a | 0.7210 | 0.2955 | 0.2072 | 0.0132 | 0.0311 | 0.0384 | 0.0275 | 2.18 |
| H a | 0.2373 | 0.1060 | 0.1223 | 0.0135 | 0.0310 | 0.0357 | 0.0267 | 2.11 |
| H a | 0.3209 | 0.4962 | 0.5462 | 0.0123 | 0.0282 | 0.0305 | 0.0237 | 1.87 |
| H a | 0.2992 | 0.3184 | 0.2840 | 0.0123 | 0.0283 | 0.0418 | 0.0275 | 2.17 |
| H a | 0.6724 | 0.0510 | 0.0478 | 0.0124 | 0.0208 | 0.0395 | 0.0242 | 1.91 |
| H a | 0.6363 | 0.4904 | 0.6886 | 0.0118 | 0.0282 | 0.0358 | 0.0253 | 2.00 |
| H a | 0.5490 | 0.7513 | 0.4604 | 0.0134 | 0.0213 | 0.0321 | 0.0223 | 1.76 |
| H a | 0.4618 | 0.7482 | 0.7099 | 0.0150 | 0.0180 | 0.0345 | 0.0225 | 1.77 |
| H a | 0.9060 | 0.4910 | 0.5374 | 0.0117 | 0.0335 | 0.0420 | 0.0291 | 2.30 |
| H a | 0.6767 | 0.0813 | 0.2834 | 0.0132 | 0.0289 | 0.0421 | 0.0281 | 2.22 |
| H a | 0.6327 | 0.5266 | 0.3879 | 0.0120 | 0.0301 | 0.0421 | 0.0281 | 2.22 |
| H a | 0.9782 | 0.2558 | 0.5675 | 0.0121 | 0.0281 | 0.0488 | 0.0297 | 2.34 |
| H a | 0.9878 | 0.2878 | 0.3893 | 0.0116 | 0.0371 | 0.0480 | 0.0322 | 2.54 |
| H a | 0.3366 | 0.8346 | 0.9420 | 0.0127 | 0.0277 | 0.0473 | 0.0292 | 2.31 |
| H a | 0.0760 | 0.0417 | 0.2825 | 0.0131 | 0.0304 | 0.0398 | 0.0278 | 2.19 |
| Ho a | 0.4812 | 0.2288 | 0.9541 | 0.0063 | 0.0070 | 0.0098 | 0.0077 | 0.61 |
| Ho a | 0.1373 | 0.5547 | 0.7940 | 0.0071 | 0.0074 | 0.0094 | 0.0080 | 0.63 |
| Ho a | 0.4611 | 0.2250 | 0.4796 | 0.0065 | 0.0089 | 0.0103 | 0.0086 | 0.68 |
| Ho a | 0.1241 | 0.5679 | 0.3163 | 0.0058 | 0.0090 | 0.0116 | 0.0088 | 0.70 |
| Re a | 0.6881 | 0.6131 | 0.0661 | 0.0040 | 0.0045 | 0.0055 | 0.0047 | 0.37 |
| Re a | 0.9675 | 0.1668 | 0.7111 | 0.0037 | 0.0044 | 0.0045 | 0.0042 | 0.33 |
| Re a | 0.3893 | 0.8949 | 0.5678 | 0.0039 | 0.0047 | 0.0055 | 0.0047 | 0.37 |
| Re a | 0.6785 | 0.6141 | 0.5769 | 0.0035 | 0.0044 | 0.0047 | 0.0042 | 0.33 |
| Re a | 0.9724 | 0.1837 | 0.2100 | 0.0040 | 0.0045 | 0.0056 | 0.0047 | 0.37 |
| Re a | 0.6712 | 0.8889 | 0.8822 | 0.0039 | 0.0046 | 0.0051 | 0.0045 | 0.36 |

| T (K) | Mean U of H | Mean U of Ho | Mean U of Re |
| --- | --- | --- | --- |
| 0 | 0.0202 | 0.0013 | 0.0009 |
| 100 | 0.0214 | 0.0030 | 0.0017 |
| 200 | 0.0243 | 0.0056 | 0.0031 |
| 300 | 0.0281 | 0.0083 | 0.0045 |
| 400 | 0.0327 | 0.0110 | 0.0060 |
| 600 | 0.0429 | 0.0164 | 0.0089 |
| 900 | 0.0597 | 0.0246 | 0.0133 |

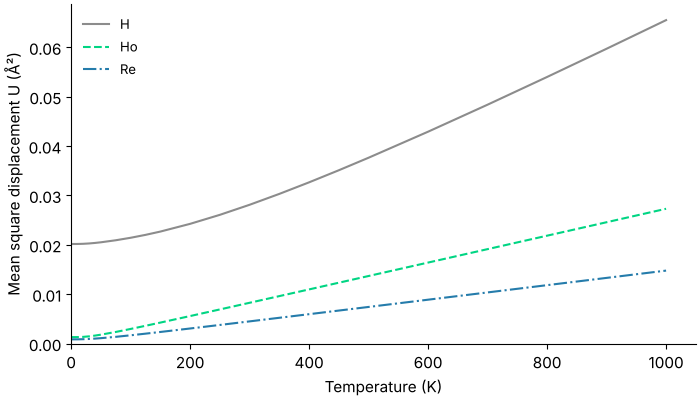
The harmonic mean square displacement along one direction in S10, averaged over directions and over each element's atoms. What remains at 0 K is zero-point motion.

#### The strongest X-ray line, worked through

For 1 0 −2, d = 3.3779 Å, so 2θ = 26.36° and sin θ/λ = 0.1480 per Å. Each element's sum is over its atoms in the calculated cell of 46, and holds their phases and thermal factors.

| Element | f (electrons) | Sum, real part | Imaginary part |
| --- | --- | --- | --- |
| H | 0.72 | 2.979 | 1.511 |
| Ho | 59.31 | −3.782 | −0.696 |
| Re | 67.26 | −2.997 | −0.652 |

Adding f times each sum gives |F| = 432.0 electrons. The line's strength is |F|² times the number of equivalent reflections, 2, times the Lorentz and polarisation factor (1 + cos²2θ)/(sin²θ·cos θ) = 35.6. Neutrons have the same form without the factor 1 + cos²2θ.

#### Lines

From 2θ = 3.1° to 70°, 251 distinct reflections reach 1% of the strongest for X-rays or for neutrons. These are the 150 strongest. Reflections that overlap are listed apart.

| h k l | d (Å) | 2θ (°) | Equivalents | X-ray F (electrons) | X-ray strength (strongest = 100) | Neutron F (fm) | Neutron strength (strongest = 100) |
| --- | --- | --- | --- | --- | --- | --- | --- |
| 0 0 1 | 8.9077 | 9.92 | 2 | 99.4 | 39.3 | 14.9 | 29.9 |
| 0 1 0 | 8.0342 | 11.00 | 2 | 38.3 | 4.7 | 7.7 | 6.5 |
| 0 1 −1 | 7.0724 | 12.51 | 2 | 78.3 | 15.3 | 8.8 | 6.6 |
| 0 1 1 | 5.2561 | 16.85 | 2 | 72.7 | 7.2 | 5.2 | 1.3 |
| 1 0 0 | 4.5399 | 19.54 | 2 | 73.4 | 5.4 | 11.5 | 4.6 |
| 1 −1 0 | 4.5316 | 19.57 | 2 | 70.7 | 5.0 | 11.0 | 4.3 |
| 1 0 −1 | 4.2457 | 20.91 | 2 | 165.0 | 23.7 | 22.5 | 15.7 |
| 0 2 0 | 4.0171 | 22.11 | 2 | 235.8 | 43.1 | 44.3 | 54.5 |
| −1 1 1 | 3.9604 | 22.43 | 2 | 130.5 | 12.8 | 19.9 | 10.7 |
| 1 1 −1 | 3.5765 | 24.88 | 2 | 115.4 | 8.1 | 13.1 | 3.8 |
| 1 1 0 | 3.5506 | 25.06 | 2 | 126.5 | 9.5 | 20.9 | 9.5 |
| 1 −2 0 | 3.5387 | 25.15 | 2 | 117.8 | 8.2 | 20.4 | 9.0 |
| 0 2 −2 | 3.5362 | 25.16 | 2 | 73.8 | 3.2 | 18.3 | 7.2 |
| 0 1 2 | 3.4898 | 25.50 | 2 | 68.2 | 2.7 | 16.6 | 5.8 |
| 1 0 −2 | 3.3779 | 26.36 | 2 | 432.0 | 100.0 | 71.1 | 100.0 |
| 1 −1 2 | 3.2583 | 27.35 | 2 | 400.4 | 79.4 | 67.1 | 83.0 |
| 1 1 −2 | 3.1274 | 28.52 | 2 | 233.7 | 24.8 | 48.2 | 39.6 |
| −1 2 1 | 3.1156 | 28.63 | 2 | 113.2 | 5.8 | 9.8 | 1.6 |
| −1 1 2 | 3.1005 | 28.77 | 2 | 201.5 | 18.1 | 46.8 | 36.7 |
| 0 1 −3 | 3.0918 | 28.85 | 2 | 108.7 | 5.2 | 15.6 | 4.1 |
| 1 −2 2 | 3.0268 | 29.49 | 2 | 271.5 | 31.1 | 57.7 | 53.2 |
| 1 0 2 | 3.0121 | 29.63 | 2 | 270.4 | 30.6 | 57.7 | 52.7 |
| 0 0 3 | 2.9692 | 30.07 | 2 | 127.3 | 6.6 | 21.1 | 6.8 |
| 0 2 −3 | 2.8085 | 31.84 | 2 | 147.5 | 7.8 | 20.9 | 6.0 |
| 1 2 −1 | 2.7538 | 32.49 | 2 | 114.7 | 4.5 | 11.2 | 1.7 |
| 0 3 0 | 2.6781 | 33.43 | 2 | 485.7 | 76.0 | 78.2 | 77.2 |
| 1 2 0 | 2.6620 | 33.64 | 2 | 215.7 | 14.8 | 45.7 | 26.0 |
| 0 3 −2 | 2.6610 | 33.65 | 2 | 215.8 | 14.8 | 33.6 | 14.1 |
| 1 −3 0 | 2.6537 | 33.75 | 2 | 206.2 | 13.4 | 44.6 | 24.7 |
| 0 2 2 | 2.6280 | 34.09 | 2 | 204.0 | 12.8 | 29.9 | 10.9 |
| 1 0 −3 | 2.6260 | 34.11 | 2 | 122.7 | 4.6 | 35.3 | 15.1 |
| 1 2 −2 | 2.6009 | 34.45 | 2 | 379.4 | 43.4 | 63.6 | 48.3 |
| −1 2 2 | 2.5701 | 34.88 | 2 | 408.7 | 49.1 | 77.5 | 70.1 |
| 0 1 3 | 2.5547 | 35.10 | 2 | 143.5 | 6.0 | 24.1 | 6.7 |
| 1 −1 3 | 2.5421 | 35.28 | 2 | 66.4 | 1.3 | 21.6 | 5.3 |
| 1 −3 2 | 2.5392 | 35.32 | 2 | 440.2 | 55.4 | 63.9 | 46.5 |
| 1 1 2 | 2.5219 | 35.57 | 2 | 434.7 | 53.2 | 64.7 | 47.2 |
| −1 3 1 | 2.4024 | 37.40 | 2 | 162.1 | 6.6 | 20.9 | 4.5 |
| 1 0 3 | 2.3644 | 38.03 | 2 | 115.0 | 3.2 | 27.7 | 7.7 |
| 2 −1 0 | 2.3640 | 38.03 | 2 | 471.1 | 53.9 | 97.0 | 93.8 |
| 0 3 −3 | 2.3575 | 38.14 | 2 | 162.1 | 6.3 | 30.4 | 9.2 |
| 0 1 −4 | 2.3267 | 38.67 | 2 | 494.6 | 57.3 | 100.7 | 98.1 |
| −2 1 1 | 2.3042 | 39.06 | 2 | 54.1 | 0.7 | 30.6 | 8.9 |
| 2 0 0 | 2.2700 | 39.67 | 2 | 145.5 | 4.7 | 7.6 | 0.5 |
| 2 −1 1 | 2.2661 | 39.74 | 2 | 102.7 | 2.3 | 27.2 | 6.8 |
| 2 0 −1 | 2.2623 | 39.81 | 2 | 91.2 | 1.8 | 23.9 | 5.3 |
| 2 −2 1 | 2.2224 | 40.56 | 2 | 122.9 | 3.2 | 24.3 | 5.2 |
| −2 2 1 | 2.1703 | 41.58 | 2 | 101.7 | 2.1 | 25.8 | 5.7 |
| 1 3 −1 | 2.1490 | 42.01 | 2 | 155.4 | 4.7 | 35.9 | 10.8 |
| 2 0 1 | 2.1419 | 42.15 | 2 | 114.9 | 2.6 | 23.1 | 4.4 |
| 2 0 −2 | 2.1228 | 42.55 | 2 | 154.8 | 4.5 | 30.5 | 7.6 |
| −2 1 2 | 2.1178 | 42.66 | 2 | 153.4 | 4.4 | 35.4 | 10.2 |
| 0 2 3 | 2.1128 | 42.76 | 2 | 134.4 | 3.4 | 30.9 | 7.7 |
| 1 3 −2 | 2.1110 | 42.80 | 2 | 287.7 | 15.5 | 50.7 | 20.8 |
| 1 1 −4 | 2.1036 | 42.96 | 2 | 158.6 | 4.7 | 47.7 | 18.3 |
| 1 0 −4 | 2.0962 | 43.12 | 2 | 149.5 | 4.1 | 52.8 | 22.2 |
| 0 4 −1 | 2.0940 | 43.17 | 2 | 63.9 | 0.7 | 29.0 | 6.7 |
| −1 3 2 | 2.0863 | 43.33 | 2 | 265.4 | 12.8 | 33.7 | 9.0 |
| 1 −4 2 | 2.0761 | 43.56 | 2 | 241.6 | 10.5 | 49.3 | 19.0 |
| 0 4 −2 | 2.0696 | 43.70 | 2 | 118.8 | 2.5 | 33.4 | 8.7 |
| 1 3 0 | 2.0677 | 43.74 | 2 | 122.0 | 2.6 | 31.9 | 7.9 |
| 1 1 3 | 2.0673 | 43.75 | 2 | 100.7 | 1.8 | 40.2 | 12.5 |
| 1 −4 0 | 2.0622 | 43.87 | 2 | 118.4 | 2.5 | 41.4 | 13.2 |
| 1 2 2 | 2.0619 | 43.88 | 2 | 255.6 | 11.5 | 48.8 | 18.4 |
| 2 −2 2 | 2.0612 | 43.89 | 2 | 160.1 | 4.5 | 55.3 | 23.6 |
| 2 −1 2 | 2.0597 | 43.92 | 2 | 155.9 | 4.3 | 61.8 | 29.5 |
| 0 3 2 | 2.0478 | 44.19 | 2 | 105.0 | 1.9 | 48.9 | 18.3 |
| 1 −2 4 | 2.0444 | 44.27 | 2 | 81.4 | 1.1 | 23.1 | 4.0 |
| 2 1 0 | 2.0404 | 44.36 | 2 | 284.0 | 13.9 | 51.6 | 20.2 |
| 2 −3 1 | 2.0361 | 44.46 | 2 | 126.1 | 2.7 | 30.0 | 6.8 |
| 2 −3 0 | 2.0344 | 44.50 | 2 | 295.5 | 14.9 | 61.8 | 28.8 |
| 0 3 −4 | 2.0251 | 44.71 | 2 | 264.0 | 11.8 | 55.4 | 22.9 |
| 0 4 0 | 2.0086 | 45.10 | 2 | 176.8 | 5.2 | 92.0 | 62.4 |
| 0 1 4 | 2.0018 | 45.26 | 2 | 286.0 | 13.5 | 58.2 | 24.8 |
| 2 1 −2 | 1.9928 | 45.48 | 2 | 63.1 | 0.6 | 52.2 | 19.8 |
| −2 2 2 | 1.9802 | 45.78 | 2 | 65.3 | 0.7 | 35.9 | 9.3 |
| 1 2 −4 | 1.9789 | 45.82 | 2 | 111.3 | 2.0 | 36.5 | 9.6 |
| 1 3 −3 | 1.9708 | 46.02 | 2 | 98.3 | 1.5 | 30.5 | 6.6 |
| 0 4 −3 | 1.9460 | 46.64 | 2 | 71.9 | 0.8 | 23.9 | 4.0 |
| −2 3 1 | 1.9344 | 46.93 | 2 | 82.7 | 1.0 | 26.4 | 4.8 |
| 2 1 1 | 1.9168 | 47.39 | 2 | 101.6 | 1.5 | 32.0 | 6.9 |
| 0 4 1 | 1.8478 | 49.28 | 2 | 67.7 | 0.6 | 26.7 | 4.5 |
| 2 −4 1 | 1.7934 | 50.87 | 2 | 70.9 | 0.6 | 41.2 | 10.2 |
| 2 2 −2 | 1.7882 | 51.03 | 2 | 199.5 | 5.0 | 12.3 | 0.9 |
| 1 3 −4 | 1.7797 | 51.29 | 2 | 122.0 | 1.8 | 40.1 | 9.5 |
| 2 2 0 | 1.7753 | 51.43 | 2 | 333.3 | 13.7 | 28.8 | 4.9 |
| −2 3 2 | 1.7731 | 51.50 | 2 | 198.6 | 4.8 | 29.0 | 5.0 |
| 2 −4 0 | 1.7693 | 51.62 | 2 | 331.3 | 13.4 | 16.3 | 1.6 |
| 0 4 −4 | 1.7681 | 51.66 | 2 | 358.7 | 15.7 | 37.0 | 8.0 |
| 0 2 4 | 1.7449 | 52.39 | 2 | 350.0 | 14.5 | 35.1 | 7.1 |
| 1 −4 4 | 1.7415 | 52.50 | 2 | 145.9 | 2.5 | 28.8 | 4.7 |
| 1 4 −1 | 1.7350 | 52.72 | 2 | 106.2 | 1.3 | 31.8 | 5.7 |
| 1 1 4 | 1.7253 | 53.04 | 2 | 141.6 | 2.3 | 27.0 | 4.1 |
| 1 −5 2 | 1.7152 | 53.37 | 2 | 94.6 | 1.0 | 34.0 | 6.4 |
| 1 3 2 | 1.7045 | 53.73 | 2 | 98.9 | 1.1 | 36.9 | 7.5 |
| 2 0 −4 | 1.6890 | 54.27 | 2 | 330.0 | 11.9 | 63.2 | 21.6 |
| 1 4 0 | 1.6721 | 54.86 | 2 | 169.2 | 3.0 | 38.9 | 8.0 |
| 1 −5 0 | 1.6684 | 54.99 | 2 | 174.5 | 3.2 | 42.0 | 9.3 |
| 0 5 −1 | 1.6681 | 55.01 | 2 | 68.9 | 0.5 | 32.6 | 5.6 |
| 1 −3 5 | 1.6580 | 55.37 | 2 | 125.1 | 1.6 | 41.4 | 9.0 |
| 2 1 −4 | 1.6569 | 55.41 | 2 | 205.1 | 4.4 | 70.4 | 25.9 |
| −2 1 4 | 1.6488 | 55.70 | 2 | 146.0 | 2.2 | 69.7 | 25.2 |
| 2 −2 4 | 1.6291 | 56.44 | 2 | 412.3 | 17.0 | 93.8 | 44.7 |
| 0 5 0 | 1.6068 | 57.29 | 2 | 157.6 | 2.4 | 69.8 | 24.2 |
| 2 −3 4 | 1.5988 | 57.60 | 2 | 127.4 | 1.5 | 42.2 | 8.8 |
| 2 −1 4 | 1.5945 | 57.78 | 2 | 136.1 | 1.8 | 44.9 | 9.9 |
| 1 4 −4 | 1.5673 | 58.87 | 2 | 215.8 | 4.2 | 8.4 | 0.3 |
| 2 2 −4 | 1.5637 | 59.02 | 2 | 313.6 | 8.9 | 33.7 | 5.4 |
| −2 2 4 | 1.5503 | 59.59 | 2 | 342.2 | 10.3 | 42.6 | 8.5 |
| 0 1 −6 | 1.5420 | 59.94 | 2 | 55.5 | 0.3 | 29.2 | 4.0 |
| 2 2 2 | 1.5381 | 60.11 | 2 | 223.1 | 4.3 | 14.5 | 1.0 |
| −1 4 3 | 1.5270 | 60.59 | 2 | 30.1 | 0.1 | 35.7 | 5.8 |
| 2 −4 4 | 1.5134 | 61.19 | 2 | 276.9 | 6.4 | 24.1 | 2.6 |
| 3 0 0 | 1.5133 | 61.20 | 2 | 176.4 | 2.6 | 30.5 | 4.2 |
| 3 −3 0 | 1.5105 | 61.32 | 2 | 172.2 | 2.5 | 32.6 | 4.8 |
| −3 1 2 | 1.5093 | 61.37 | 2 | 441.5 | 16.1 | 51.7 | 11.9 |
| 2 0 4 | 1.5061 | 61.52 | 2 | 280.7 | 6.5 | 27.5 | 3.4 |
| 1 1 −6 | 1.4898 | 62.27 | 2 | 370.0 | 10.9 | 40.8 | 7.3 |
| 3 −2 2 | 1.4766 | 62.89 | 2 | 366.4 | 10.5 | 53.9 | 12.5 |
| 1 1 5 | 1.4694 | 63.23 | 2 | 77.2 | 0.5 | 30.8 | 4.0 |
| 1 −2 6 | 1.4583 | 63.77 | 2 | 376.0 | 10.7 | 46.6 | 9.2 |
| 1 5 −2 | 1.4579 | 63.79 | 2 | 288.0 | 6.3 | 17.9 | 1.4 |
| 1 −6 2 | 1.4451 | 64.42 | 2 | 337.0 | 8.4 | 51.3 | 10.9 |
| −1 5 2 | 1.4443 | 64.46 | 2 | 308.3 | 7.0 | 37.9 | 6.0 |
| 1 4 2 | 1.4372 | 64.82 | 2 | 327.6 | 7.9 | 56.6 | 13.2 |
| 2 3 −4 | 1.4364 | 64.86 | 2 | 218.6 | 3.5 | 69.3 | 19.8 |
| 2 2 −5 | 1.4215 | 65.63 | 2 | 166.3 | 2.0 | 33.3 | 4.5 |
| −2 3 4 | 1.4209 | 65.66 | 2 | 206.5 | 3.0 | 58.5 | 13.9 |
| 3 1 0 | 1.4169 | 65.86 | 2 | 197.8 | 2.8 | 68.1 | 18.7 |
| 3 −4 0 | 1.4131 | 66.06 | 2 | 201.9 | 2.9 | 62.1 | 15.5 |
| 0 4 −6 | 1.4042 | 66.54 | 2 | 232.3 | 3.7 | 81.5 | 26.5 |
| 1 3 −6 | 1.4032 | 66.59 | 2 | 229.6 | 3.6 | 41.3 | 6.8 |
| 0 6 −2 | 1.3990 | 66.81 | 2 | 295.6 | 6.0 | 58.4 | 13.5 |
| 1 5 0 | 1.3970 | 66.92 | 2 | 301.1 | 6.2 | 65.7 | 17.0 |
| 2 −5 4 | 1.3962 | 66.97 | 2 | 303.3 | 6.3 | 87.8 | 30.4 |
| 1 −6 0 | 1.3943 | 67.07 | 2 | 280.2 | 5.3 | 52.1 | 10.7 |
| −1 1 6 | 1.3906 | 67.28 | 2 | 265.1 | 4.8 | 53.3 | 11.1 |
| 0 1 6 | 1.3897 | 67.33 | 2 | 214.7 | 3.1 | 79.1 | 24.5 |
| 0 5 2 | 1.3884 | 67.39 | 2 | 281.6 | 5.3 | 50.4 | 9.9 |
| 2 1 4 | 1.3875 | 67.44 | 2 | 297.1 | 5.9 | 72.9 | 20.8 |
| 3 −4 2 | 1.3864 | 67.50 | 2 | 266.3 | 4.8 | 45.9 | 8.2 |
| 3 0 2 | 1.3855 | 67.56 | 2 | 247.1 | 4.1 | 55.9 | 12.2 |
| 0 6 −3 | 1.3797 | 67.88 | 2 | 168.6 | 1.9 | 32.1 | 4.0 |
| 2 4 −2 | 1.3769 | 68.03 | 2 | 149.7 | 1.5 | 37.7 | 5.5 |
| 1 −4 6 | 1.3759 | 68.09 | 2 | 252.3 | 4.2 | 33.4 | 4.3 |
| 1 5 −4 | 1.3744 | 68.18 | 2 | 214.2 | 3.0 | 35.6 | 4.9 |
| 1 0 6 | 1.3658 | 68.67 | 2 | 266.5 | 4.6 | 40.3 | 6.2 |
| −2 5 2 | 1.3645 | 68.74 | 2 | 152.7 | 1.5 | 51.0 | 9.9 |
| 2 −6 2 | 1.3561 | 69.23 | 2 | 203.9 | 2.7 | 37.1 | 5.2 |
| −1 4 4 | 1.3560 | 69.23 | 2 | 221.9 | 3.1 | 40.2 | 6.1 |

### Limits

As a test, six supercells were drawn from the harmonic phonons' own distribution of displacements, with zero-point motion. This is the rms force that the harmonic constants miss in them, as a share of the whole, at the first of 100, 300 and 600 K where it passes 40%. A large share need not shift an element's mean frequency much.

| T (K) | All atoms of S10 | H | Ho | Re |
| --- | --- | --- | --- | --- |
| 100 | 35% | 34% | 48% | 36% |
| 600 | 45% | 45% | 57% | 43% |

Texture, absorption, anomalous scattering and diffuse scattering are left out. In S10 45% of the rms force at 600 K isn't harmonic, so its values at that temperature and above are rough. For Ho in S10 48% of the rms force isn't harmonic at 100 K, so that element's motion is rough from there. No separate long-range electric term is added to the phonons, so the splitting of longitudinal from transverse optical modes is missing at Γ and rough near it. Ordinary hydrogen gives neutrons a large incoherent background, and the deuteride's strengths would differ.

## Local structure and the atoms' vibrations of polymorph S10

The phonons here are calculated in the learned interatomic potential that was used for the structure search.

Total scattering and X-ray absorption fine structure see distances between atoms, blurred by vibration. Neighbours tend to move together, so the blur is less than their separate motions would give. For two atoms joined by the unit vector d, the mean square relative displacement is σ² = d·U₁·d + d·U₂·d − 2⟨(d·u₁)(d·u₂)⟩, where U is an atom's own mean square displacement and the last term is summed over all the phonons with their phases.

### Polymorph S10

The phonons are the learned potential's, from a supercell of 690 atoms and a mesh of 10×6×6 wave vectors. Distances are those of its static structure, with no thermal expansion.

#### Near contacts

Each row is a set of contacts that symmetry makes equal, in the first shell of its two elements. Two elements are listed if their shortest distance is within 1.25 times the larger of their nearest-neighbour distances. A shell ends at the widest gap in their distances that begins within 1.35 times the shortest. σ² is in Å². The last column is the share of the two atoms' separate motion at 300 K that their moving together removes.

| Pair | Length (Å) | In the primitive cell | σ² at 20 K | σ² at 100 K | σ² at 200 K | σ² at 300 K | σ² at 450 K | σ² at 600 K | Correlation |
| --- | --- | --- | --- | --- | --- | --- | --- | --- | --- |
| H–H | 1.650 | 1 | 0.0313 | 0.0314 | 0.0320 | 0.0332 | 0.0365 | 0.0411 | 59% |
| Ho–H | 2.215 | 1 | 0.0168 | 0.0170 | 0.0178 | 0.0192 | 0.0221 | 0.0256 | 38% |
| Ho–H | 2.234 | 1 | 0.0177 | 0.0179 | 0.0185 | 0.0196 | 0.0220 | 0.0251 | 39% |
| Ho–H | 2.236 | 1 | 0.0144 | 0.0147 | 0.0153 | 0.0162 | 0.0181 | 0.0204 | 33% |
| Ho–H | 2.254 | 1 | 0.0187 | 0.0191 | 0.0202 | 0.0220 | 0.0258 | 0.0304 | 38% |
| Ho–H | 2.276 | 1 | 0.0192 | 0.0195 | 0.0207 | 0.0226 | 0.0267 | 0.0316 | 37% |
| Ho–H | 2.287 | 1 | 0.0180 | 0.0184 | 0.0194 | 0.0211 | 0.0246 | 0.0289 | 38% |
| Ho–H | 2.288 | 1 | 0.0206 | 0.0207 | 0.0214 | 0.0229 | 0.0265 | 0.0311 | 36% |
| Ho–H | 2.301 | 1 | 0.0202 | 0.0204 | 0.0210 | 0.0223 | 0.0255 | 0.0297 | 34% |
| Ho–H | 2.303 | 1 | 0.0218 | 0.0222 | 0.0232 | 0.0251 | 0.0294 | 0.0349 | 30% |
| Ho–H | 2.310 | 1 | 0.0207 | 0.0209 | 0.0217 | 0.0233 | 0.0271 | 0.0318 | 27% |
| Ho–H | 2.316 | 1 | 0.0216 | 0.0218 | 0.0225 | 0.0240 | 0.0278 | 0.0327 | 32% |
| Ho–H | 2.318 | 1 | 0.0203 | 0.0208 | 0.0221 | 0.0242 | 0.0287 | 0.0341 | 30% |
| Ho–H | 2.319 | 1 | 0.0195 | 0.0199 | 0.0210 | 0.0229 | 0.0269 | 0.0318 | 34% |
| Ho–H | 2.327 | 1 | 0.0185 | 0.0192 | 0.0207 | 0.0229 | 0.0273 | 0.0324 | 34% |
| Ho–H | 2.333 | 1 | 0.0215 | 0.0226 | 0.0256 | 0.0298 | 0.0372 | 0.0455 | 21% |
| Ho–H | 2.334 | 1 | 0.0200 | 0.0204 | 0.0215 | 0.0235 | 0.0277 | 0.0328 | 32% |
| Ho–H | 2.344 | 1 | 0.0214 | 0.0218 | 0.0228 | 0.0246 | 0.0287 | 0.0339 | 31% |
| Ho–H | 2.361 | 1 | 0.0217 | 0.0221 | 0.0233 | 0.0255 | 0.0301 | 0.0358 | 21% |
| Ho–H | 2.365 | 1 | 0.0217 | 0.0231 | 0.0263 | 0.0307 | 0.0385 | 0.0472 | 15% |
| Ho–H | 2.380 | 1 | 0.0221 | 0.0230 | 0.0256 | 0.0292 | 0.0361 | 0.0440 | 19% |
| Ho–H | 2.391 | 1 | 0.0238 | 0.0246 | 0.0270 | 0.0306 | 0.0377 | 0.0460 | 20% |
| Ho–H | 2.395 | 1 | 0.0222 | 0.0230 | 0.0248 | 0.0277 | 0.0335 | 0.0404 | 31% |
| Ho–H | 2.405 | 1 | 0.0238 | 0.0242 | 0.0256 | 0.0282 | 0.0337 | 0.0404 | 27% |
| Ho–H | 2.409 | 1 | 0.0255 | 0.0262 | 0.0285 | 0.0325 | 0.0403 | 0.0493 | 24% |
| Ho–H | 2.410 | 1 | 0.0244 | 0.0251 | 0.0272 | 0.0308 | 0.0378 | 0.0460 | 21% |
| Ho–H | 2.424 | 1 | 0.0221 | 0.0234 | 0.0262 | 0.0300 | 0.0371 | 0.0452 | 17% |
| Ho–H | 2.427 | 1 | 0.0168 | 0.0179 | 0.0200 | 0.0226 | 0.0272 | 0.0325 | 19% |
| Ho–H | 2.429 | 1 | 0.0233 | 0.0242 | 0.0264 | 0.0297 | 0.0363 | 0.0440 | 20% |
| Ho–H | 2.441 | 1 | 0.0257 | 0.0264 | 0.0289 | 0.0329 | 0.0408 | 0.0499 | 17% |
| Ho–H | 2.444 | 1 | 0.0359 | 0.0367 | 0.0412 | 0.0490 | 0.0638 | 0.0802 | 20% |
| Ho–H | 2.449 | 1 | 0.0245 | 0.0251 | 0.0270 | 0.0302 | 0.0367 | 0.0444 | 24% |
| Ho–H | 2.460 | 1 | 0.0259 | 0.0266 | 0.0291 | 0.0331 | 0.0411 | 0.0502 | 25% |
| Ho–H | 2.466 | 1 | 0.0247 | 0.0256 | 0.0281 | 0.0321 | 0.0397 | 0.0485 | 25% |
| Ho–H | 2.480 | 1 | 0.0226 | 0.0244 | 0.0282 | 0.0330 | 0.0417 | 0.0513 | 12% |
| Ho–H | 2.480 | 1 | 0.0241 | 0.0249 | 0.0272 | 0.0306 | 0.0374 | 0.0453 | 18% |
| Ho–H | 2.493 | 1 | 0.0239 | 0.0256 | 0.0290 | 0.0336 | 0.0421 | 0.0517 | 14% |
| Ho–H | 2.506 | 1 | 0.0223 | 0.0243 | 0.0282 | 0.0331 | 0.0419 | 0.0516 | 10% |
| Ho–H | 2.520 | 1 | 0.0212 | 0.0225 | 0.0254 | 0.0291 | 0.0360 | 0.0438 | 16% |
| Ho–H | 2.520 | 1 | 0.0243 | 0.0253 | 0.0275 | 0.0309 | 0.0377 | 0.0457 | 13% |
| Ho–H | 2.530 | 1 | 0.0253 | 0.0285 | 0.0350 | 0.0429 | 0.0564 | 0.0708 | 2% |
| Ho–H | 2.541 | 1 | 0.0316 | 0.0333 | 0.0385 | 0.0462 | 0.0602 | 0.0756 | 14% |
| Ho–H | 2.542 | 1 | 0.0290 | 0.0304 | 0.0342 | 0.0400 | 0.0510 | 0.0634 | 11% |
| Ho–H | 2.544 | 1 | 0.0297 | 0.0312 | 0.0354 | 0.0419 | 0.0538 | 0.0671 | 12% |
| Ho–H | 2.549 | 1 | 0.0236 | 0.0268 | 0.0333 | 0.0410 | 0.0540 | 0.0678 | 6% |
| Ho–H | 2.559 | 1 | 0.0242 | 0.0269 | 0.0328 | 0.0401 | 0.0525 | 0.0659 | 9% |
| Ho–H | 2.561 | 1 | 0.0271 | 0.0284 | 0.0317 | 0.0367 | 0.0462 | 0.0570 | 12% |
| Ho–H | 2.561 | 1 | 0.0294 | 0.0310 | 0.0357 | 0.0423 | 0.0545 | 0.0681 | 15% |
| Ho–H | 2.578 | 1 | 0.0272 | 0.0285 | 0.0320 | 0.0372 | 0.0469 | 0.0580 | 10% |
| Ho–H | 2.590 | 1 | 0.0245 | 0.0275 | 0.0332 | 0.0402 | 0.0521 | 0.0652 | 3% |
| Ho–H | 2.591 | 1 | 0.0241 | 0.0262 | 0.0305 | 0.0361 | 0.0460 | 0.0569 | 7% |
| Ho–H | 2.631 | 1 | 0.0265 | 0.0288 | 0.0337 | 0.0403 | 0.0519 | 0.0648 | 5% |
| Ho–H | 2.642 | 1 | 0.0275 | 0.0291 | 0.0329 | 0.0385 | 0.0490 | 0.0607 | 7% |
| Ho–H | 2.658 | 1 | 0.0297 | 0.0326 | 0.0396 | 0.0486 | 0.0642 | 0.0811 | 5% |
| Ho–H | 2.669 | 1 | 0.0271 | 0.0295 | 0.0349 | 0.0419 | 0.0544 | 0.0681 | 6% |
| Ho–H | 2.684 | 1 | 0.0336 | 0.0364 | 0.0440 | 0.0543 | 0.0724 | 0.0918 | 3% |
| Ho–H | 2.716 | 1 | 0.0291 | 0.0328 | 0.0404 | 0.0498 | 0.0661 | 0.0836 | −1% |
| Ho–H | 2.724 | 1 | 0.0288 | 0.0302 | 0.0339 | 0.0394 | 0.0500 | 0.0620 | 7% |
| Ho–H | 2.775 | 1 | 0.0350 | 0.0385 | 0.0468 | 0.0581 | 0.0777 | 0.0989 | −3% |
| Ho–H | 2.803 | 1 | 0.0275 | 0.0305 | 0.0369 | 0.0450 | 0.0590 | 0.0742 | −3% |
| Ho–H | 2.832 | 1 | 0.0311 | 0.0333 | 0.0388 | 0.0467 | 0.0609 | 0.0766 | 3% |
| Ho–H | 2.845 | 1 | 0.0270 | 0.0297 | 0.0353 | 0.0426 | 0.0553 | 0.0693 | −1% |
| Ho–H | 2.935 | 1 | 0.0282 | 0.0323 | 0.0405 | 0.0505 | 0.0673 | 0.0852 | −10% |
| Ho–H | 2.961 | 1 | 0.0223 | 0.0243 | 0.0284 | 0.0334 | 0.0423 | 0.0521 | 3% |
| Ho–H | 2.974 | 1 | 0.0256 | 0.0276 | 0.0328 | 0.0395 | 0.0511 | 0.0637 | 9% |
| Ho–H | 2.978 | 1 | 0.0226 | 0.0254 | 0.0308 | 0.0372 | 0.0483 | 0.0602 | −1% |
| Ho–H | 2.984 | 1 | 0.0272 | 0.0319 | 0.0411 | 0.0519 | 0.0697 | 0.0885 | −7% |
| Re–H | 1.641 | 1 | 0.0081 | 0.0081 | 0.0081 | 0.0081 | 0.0081 | 0.0083 | 54% |
| Re–H | 1.648 | 1 | 0.0079 | 0.0079 | 0.0079 | 0.0079 | 0.0080 | 0.0081 | 49% |
| Re–H | 1.653 | 1 | 0.0081 | 0.0081 | 0.0081 | 0.0081 | 0.0081 | 0.0083 | 55% |
| Re–H | 1.658 | 1 | 0.0081 | 0.0081 | 0.0081 | 0.0081 | 0.0082 | 0.0083 | 53% |
| Re–H | 1.658 | 1 | 0.0081 | 0.0081 | 0.0081 | 0.0082 | 0.0082 | 0.0083 | 50% |
| Re–H | 1.659 | 1 | 0.0081 | 0.0081 | 0.0081 | 0.0081 | 0.0082 | 0.0083 | 52% |
| Re–H | 1.660 | 1 | 0.0081 | 0.0082 | 0.0082 | 0.0082 | 0.0082 | 0.0084 | 50% |
| Re–H | 1.666 | 1 | 0.0082 | 0.0082 | 0.0082 | 0.0082 | 0.0083 | 0.0084 | 50% |
| Re–H | 1.668 | 1 | 0.0085 | 0.0085 | 0.0085 | 0.0085 | 0.0086 | 0.0087 | 51% |
| Re–H | 1.673 | 1 | 0.0083 | 0.0083 | 0.0083 | 0.0084 | 0.0084 | 0.0086 | 47% |
| Re–H | 1.678 | 1 | 0.0084 | 0.0084 | 0.0084 | 0.0084 | 0.0085 | 0.0086 | 52% |
| Re–H | 1.681 | 1 | 0.0084 | 0.0084 | 0.0084 | 0.0084 | 0.0084 | 0.0086 | 55% |
| Re–H | 1.681 | 1 | 0.0084 | 0.0084 | 0.0084 | 0.0085 | 0.0086 | 0.0087 | 49% |
| Re–H | 1.681 | 1 | 0.0084 | 0.0085 | 0.0085 | 0.0085 | 0.0086 | 0.0087 | 46% |
| Re–H | 1.686 | 1 | 0.0085 | 0.0085 | 0.0085 | 0.0085 | 0.0085 | 0.0087 | 55% |
| Re–H | 1.687 | 1 | 0.0084 | 0.0084 | 0.0085 | 0.0085 | 0.0085 | 0.0087 | 47% |
| Re–H | 1.689 | 1 | 0.0085 | 0.0085 | 0.0085 | 0.0086 | 0.0087 | 0.0089 | 49% |
| Re–H | 1.691 | 1 | 0.0086 | 0.0086 | 0.0086 | 0.0087 | 0.0087 | 0.0089 | 48% |
| Re–H | 1.693 | 1 | 0.0085 | 0.0085 | 0.0085 | 0.0085 | 0.0086 | 0.0088 | 50% |
| Re–H | 1.696 | 1 | 0.0084 | 0.0084 | 0.0085 | 0.0085 | 0.0086 | 0.0088 | 53% |
| Re–H | 1.698 | 1 | 0.0091 | 0.0091 | 0.0092 | 0.0093 | 0.0095 | 0.0098 | 48% |
| Re–H | 1.698 | 1 | 0.0085 | 0.0085 | 0.0086 | 0.0086 | 0.0087 | 0.0089 | 48% |
| Re–H | 1.703 | 1 | 0.0088 | 0.0088 | 0.0088 | 0.0088 | 0.0089 | 0.0090 | 49% |
| Re–H | 1.706 | 1 | 0.0089 | 0.0089 | 0.0089 | 0.0089 | 0.0090 | 0.0092 | 50% |
| Re–H | 1.707 | 1 | 0.0086 | 0.0087 | 0.0087 | 0.0087 | 0.0088 | 0.0090 | 53% |
| Re–H | 1.707 | 1 | 0.0088 | 0.0088 | 0.0088 | 0.0088 | 0.0089 | 0.0091 | 52% |
| Re–H | 1.708 | 1 | 0.0088 | 0.0088 | 0.0088 | 0.0088 | 0.0089 | 0.0091 | 52% |
| Re–H | 1.716 | 1 | 0.0094 | 0.0094 | 0.0095 | 0.0096 | 0.0098 | 0.0101 | 48% |
| Re–H | 1.757 | 1 | 0.0107 | 0.0107 | 0.0107 | 0.0108 | 0.0111 | 0.0116 | 44% |
| Re–H | 1.771 | 1 | 0.0098 | 0.0099 | 0.0099 | 0.0100 | 0.0103 | 0.0107 | 40% |
| Re–H | 1.788 | 1 | 0.0116 | 0.0117 | 0.0118 | 0.0119 | 0.0124 | 0.0131 | 42% |
| Re–H | 1.790 | 1 | 0.0097 | 0.0098 | 0.0099 | 0.0101 | 0.0105 | 0.0111 | 43% |
| Re–H | 1.796 | 1 | 0.0121 | 0.0121 | 0.0122 | 0.0124 | 0.0129 | 0.0137 | 38% |
| Re–H | 1.803 | 1 | 0.0123 | 0.0124 | 0.0126 | 0.0128 | 0.0135 | 0.0145 | 36% |
| Re–H | 1.805 | 1 | 0.0096 | 0.0097 | 0.0099 | 0.0103 | 0.0110 | 0.0119 | 40% |
| Re–H | 1.807 | 1 | 0.0106 | 0.0107 | 0.0108 | 0.0109 | 0.0112 | 0.0118 | 40% |
| Re–H | 1.808 | 1 | 0.0091 | 0.0092 | 0.0095 | 0.0099 | 0.0105 | 0.0113 | 40% |
| Re–H | 1.822 | 1 | 0.0103 | 0.0103 | 0.0105 | 0.0107 | 0.0112 | 0.0119 | 40% |
| Re–H | 1.833 | 1 | 0.0114 | 0.0115 | 0.0116 | 0.0118 | 0.0123 | 0.0131 | 38% |
| Re–H | 1.844 | 1 | 0.0128 | 0.0129 | 0.0131 | 0.0134 | 0.0141 | 0.0153 | 33% |
| Re–H | 1.852 | 1 | 0.0130 | 0.0130 | 0.0131 | 0.0134 | 0.0141 | 0.0153 | 37% |
| Re–H | 1.892 | 1 | 0.0142 | 0.0142 | 0.0145 | 0.0148 | 0.0158 | 0.0173 | 30% |
| Re–H | 1.910 | 1 | 0.0130 | 0.0131 | 0.0133 | 0.0137 | 0.0148 | 0.0163 | 34% |
| Re–H | 1.931 | 1 | 0.0147 | 0.0149 | 0.0152 | 0.0158 | 0.0172 | 0.0191 | 26% |
| Re–H | 1.954 | 1 | 0.0161 | 0.0163 | 0.0168 | 0.0176 | 0.0194 | 0.0219 | 29% |
| Re–H | 1.966 | 1 | 0.0174 | 0.0176 | 0.0180 | 0.0189 | 0.0211 | 0.0240 | 27% |
| Re–H | 2.079 | 1 | 0.0259 | 0.0270 | 0.0297 | 0.0337 | 0.0418 | 0.0512 | 11% |

Where a shell is narrow, a measurement sees its thermal σ² and the static variance of its lengths added together. By kind, and split at any gap of over 0.2 Å, these are:

| Pair | Contacts in the primitive cell | Mean length (Å) | Static variance (Å²) | Thermal σ² at 20 K (Å²) | At 300 K | Range of lengths (Å) | Range of σ² at 300 K |
| --- | --- | --- | --- | --- | --- | --- | --- |
| H–H | 1 | 1.650 | 0.0000 | 0.0313 | 0.0332 | 1.650 to 1.650 | 0.0332 to 0.0332 |
| Ho–H | 66 | 2.509 | 0.0397 | 0.0242 | 0.0338 | 2.215 to 2.984 | 0.0162 to 0.0581 |
| Re–H | 47 | 1.751 | 0.0099 | 0.0102 | 0.0107 | 1.641 to 2.079 | 0.0079 to 0.0337 |

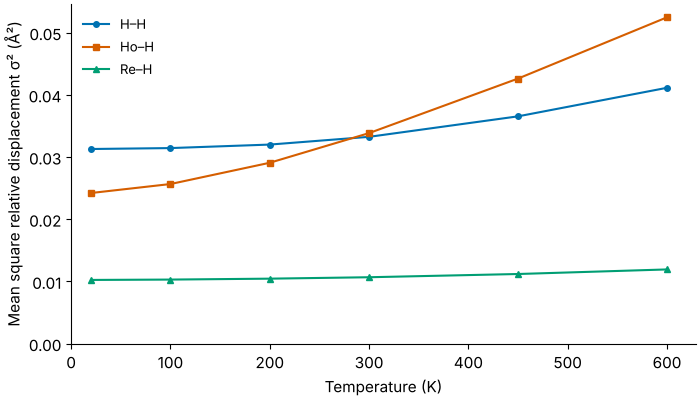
The mean σ² of each kind of near contact in S10. A stiff bond has a small value that rises slowly.

#### Pair distribution

Every pair within 13.5 Å adds a Gaussian of variance σ² at its distance. With ρᵢⱼ(r) the pairs of two elements per Å and per atom, each counted from both of its atoms, ρ the atoms per Å³ and w an element's weight, G(r) = Σ wᵢ·wⱼ·ρᵢⱼ(r)/(⟨w⟩²·r) − 4πr·ρ. Here ρ = 1/7.442. For X-rays w is taken as the atomic number, and for neutrons it is the natural element's scattering length in pymatgen's table. That length is negative for H, whose pairs with the other elements give negative peaks. At 300 K, in 1/Å²:

| r (Å) | X-rays | neutrons |
| --- | --- | --- |
| 1.20 | −2.03 | −1.89 |
| 1.30 | −2.19 | −1.68 |
| 1.40 | −2.35 | −1.92 |
| 1.50 | −2.37 | −15.92 |
| 1.60 | −2.01 | −71.49 |
| 1.70 | −1.80 | −106.15 |
| 1.80 | −2.28 | −58.28 |
| 1.90 | −2.82 | −4.74 |
| 2.00 | −3.15 | 20.12 |
| 2.10 | −3.32 | 19.13 |
| 2.20 | −3.37 | 1.75 |
| 2.30 | −3.43 | −16.96 |
| 2.40 | −3.57 | −25.74 |
| 2.50 | −3.78 | −23.50 |
| 2.60 | −4.03 | −15.17 |
| 2.70 | −4.28 | −6.00 |
| 2.80 | −4.46 | 0.85 |
| 2.90 | −3.59 | 7.78 |
| 3.00 | 4.29 | 36.77 |
| 3.10 | 14.42 | 70.11 |
| 3.20 | 13.35 | 58.38 |
| 3.30 | 10.72 | 39.13 |
| 3.40 | 6.72 | 13.50 |
| 3.50 | 1.19 | −16.94 |
| 3.60 | −2.31 | −33.41 |
| 3.70 | −4.52 | −36.31 |
| 3.80 | −4.37 | −26.39 |
| 3.90 | −3.15 | −14.31 |
| 4.00 | −2.44 | −7.24 |
| 4.10 | −2.30 | −3.93 |
| 4.20 | −2.35 | −1.95 |
| 4.30 | −2.20 | 2.11 |
| 4.40 | −1.09 | 12.54 |
| 4.50 | 0.41 | 24.07 |
| 4.60 | 3.74 | 36.90 |
| 4.70 | 7.13 | 42.73 |
| 4.80 | 4.00 | 19.92 |
| 4.90 | −1.58 | −11.06 |
| 5.00 | −3.54 | −24.36 |
| 5.10 | −3.28 | −25.51 |
| 5.20 | −2.39 | −20.81 |
| 5.30 | −2.61 | −18.19 |
| 5.40 | −2.29 | −14.18 |
| 5.50 | −1.08 | −7.96 |
| 5.60 | 1.19 | 2.71 |
| 5.70 | 3.49 | 13.89 |
| 5.80 | 3.86 | 14.51 |
| 5.90 | 4.69 | 11.15 |
| 6.00 | 3.46 | −1.94 |
| 6.10 | −2.04 | −26.30 |
| 6.20 | −4.24 | −30.08 |
| 6.30 | −1.75 | −12.71 |
| 6.40 | 1.53 | 4.74 |
| 6.50 | 2.03 | 10.61 |
| 6.60 | −1.31 | 6.29 |
| 6.70 | −5.69 | 1.34 |
| 6.80 | −6.80 | 4.81 |
| 6.90 | −4.73 | 11.46 |
| 7.00 | −1.13 | 16.47 |
| 7.10 | 2.11 | 16.91 |
| 7.20 | 4.22 | 14.28 |
| 7.30 | 4.63 | 8.70 |
| 7.40 | 3.52 | −0.45 |
| 7.50 | 1.05 | −13.22 |
| 7.60 | −1.25 | −23.45 |
| 7.70 | −1.54 | −25.49 |
| 7.80 | −0.67 | −23.59 |
| 7.90 | −0.17 | −21.56 |
| 8.00 | 0.40 | −15.02 |

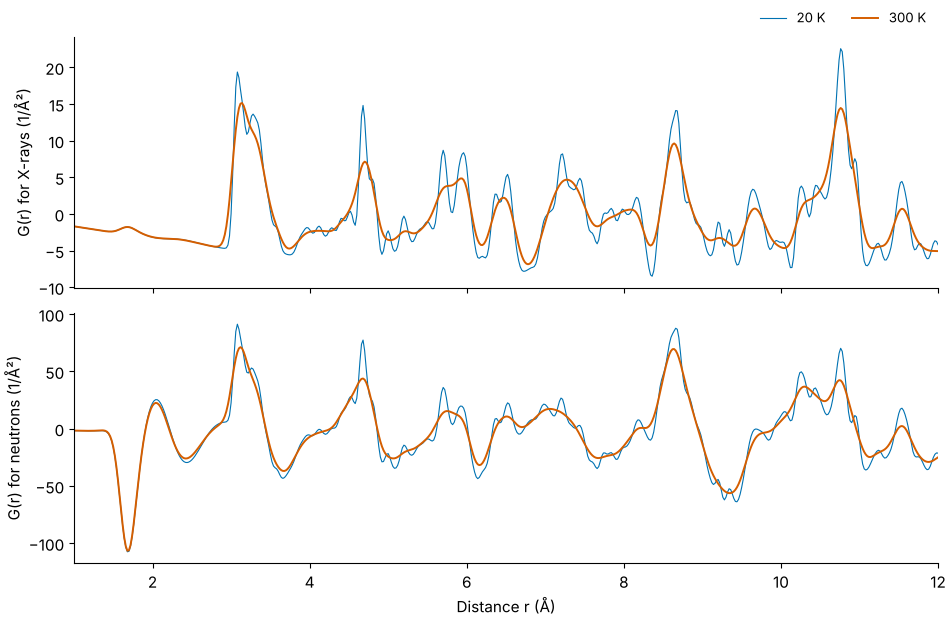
The reduced pair distribution function of S10 at 20 and 300 K, weighted for X-rays and for neutrons. The peaks' widths come from harmonic vibration alone, with no instrument's blur.

#### Kinetic energies and isotopes

An atom's kinetic energy K is half of its share of every mode's energy, and its mean force constant is its mass times its mean square angular frequency. K exceeds the classical 3kT/2 by an amount that, when hot, goes as the force constant over the mass, so among one element's sites the stiffest draws the heavy isotopes most. Modes too soft to count elsewhere are given their classical energy here. For a nominal isotope one unit heavier than the element's mean mass m, whether or not it has one, ln β = (K/kT − 3/2)/(m + 1), to first order in the mass. For the first site below at 300 K that is (116.632/25.852 − 1.5)/(1.01 + 1) = 1499.76×10⁻³. Between two phases at equilibrium the difference of their 1000 ln β is the vibrational part of the fractionation, per thousand. In the heaviest elements the nucleus's size matters more.

| Element | Atoms | Nearest neighbour (Å) | K at 20 K (meV) | K at 300 K | K at 600 K | Force constant (N/m) | 1000 ln β at 300 K | At 600 K |
| --- | --- | --- | --- | --- | --- | --- | --- | --- |
| H | 1 | 1.681 | 113.696 | 116.632 | 132.268 | 111 | 1499.76 | 526.98 |
| H | 1 | 1.703 | 105.658 | 109.004 | 126.254 | 97 | 1352.83 | 469.05 |
| H | 1 | 1.653 | 109.683 | 113.430 | 130.696 | 110 | 1438.07 | 511.84 |
| H | 1 | 1.681 | 109.543 | 112.903 | 129.663 | 105 | 1427.93 | 501.89 |
| H | 1 | 1.790 | 107.603 | 110.889 | 127.204 | 97 | 1389.13 | 478.21 |
| H | 1 | 1.696 | 109.828 | 113.838 | 130.644 | 108 | 1445.94 | 511.34 |
| H | 1 | 1.681 | 111.075 | 114.191 | 130.371 | 106 | 1452.75 | 508.71 |
| H | 1 | 1.698 | 113.976 | 117.373 | 132.234 | 108 | 1514.04 | 526.66 |
| H | 1 | 1.666 | 110.091 | 114.077 | 131.111 | 110 | 1450.55 | 515.83 |
| H | 1 | 1.757 | 101.846 | 106.236 | 123.271 | 88 | 1299.49 | 440.32 |
| H | 1 | 1.708 | 107.404 | 110.865 | 127.567 | 99 | 1388.67 | 481.70 |
| H | 1 | 1.659 | 116.648 | 119.691 | 135.047 | 118 | 1558.70 | 553.75 |
| H | 1 | 1.788 | 103.236 | 106.116 | 122.386 | 84 | 1297.19 | 431.79 |
| H | 1 | 1.689 | 108.876 | 112.723 | 129.813 | 106 | 1424.45 | 503.34 |
| H | 1 | 1.693 | 108.955 | 112.558 | 129.480 | 105 | 1421.29 | 500.12 |
| H | 1 | 1.660 | 110.537 | 114.118 | 131.033 | 110 | 1451.33 | 515.09 |
| H | 1 | 1.641 | 111.460 | 115.204 | 131.813 | 111 | 1472.25 | 522.59 |
| H | 1 | 1.750 | 102.971 | 105.975 | 122.499 | 85 | 1294.47 | 432.89 |
| H | 1 | 1.805 | 92.135 | 99.118 | 120.582 | 88 | 1162.38 | 414.42 |
| H | 1 | 1.796 | 103.946 | 106.163 | 121.612 | 81 | 1298.10 | 424.35 |
| H | 1 | 1.650 | 111.165 | 114.391 | 130.461 | 106 | 1456.59 | 509.58 |
| H | 1 | 1.707 | 107.555 | 111.148 | 128.119 | 101 | 1394.11 | 487.01 |
| H | 1 | 1.686 | 111.061 | 114.340 | 130.611 | 107 | 1455.62 | 511.02 |
| H | 1 | 1.691 | 109.096 | 112.114 | 128.657 | 102 | 1412.73 | 492.20 |
| H | 1 | 1.658 | 115.036 | 118.331 | 134.057 | 116 | 1532.49 | 544.22 |
| H | 1 | 1.771 | 106.168 | 109.101 | 125.356 | 92 | 1354.70 | 460.41 |
| H | 1 | 1.658 | 112.803 | 116.051 | 132.324 | 112 | 1488.58 | 527.52 |
| H | 1 | 1.716 | 111.642 | 113.764 | 128.716 | 99 | 1444.51 | 492.77 |
| H | 1 | 1.803 | 103.211 | 105.485 | 121.186 | 80 | 1285.03 | 420.24 |
| H | 1 | 1.673 | 109.509 | 113.291 | 130.153 | 107 | 1435.41 | 506.61 |
| H | 1 | 1.707 | 107.953 | 111.247 | 127.847 | 100 | 1396.02 | 484.40 |
| H | 1 | 1.687 | 107.225 | 111.038 | 128.369 | 103 | 1392.00 | 489.43 |
| H | 1 | 1.698 | 104.676 | 108.925 | 126.911 | 100 | 1351.30 | 475.38 |
| H | 1 | 1.648 | 111.517 | 115.832 | 132.939 | 115 | 1484.36 | 533.45 |
| H | 1 | 1.678 | 110.095 | 113.362 | 129.883 | 106 | 1436.77 | 504.01 |
| H | 1 | 1.706 | 103.394 | 106.989 | 124.809 | 94 | 1314.01 | 455.14 |
| Ho | 1 | 2.236 | 8.904 | 39.640 | 78.003 | 119 | 0.20 | 0.05 |
| Ho | 1 | 2.215 | 8.728 | 39.649 | 78.010 | 121 | 0.20 | 0.05 |
| Ho | 1 | 2.234 | 8.357 | 39.560 | 77.962 | 108 | 0.18 | 0.05 |
| Ho | 1 | 2.301 | 8.428 | 39.577 | 77.970 | 110 | 0.19 | 0.05 |
| Re | 1 | 1.659 | 14.077 | 42.394 | 79.916 | 846 | 0.75 | 0.24 |
| Re | 1 | 1.660 | 13.710 | 41.609 | 79.286 | 591 | 0.58 | 0.18 |
| Re | 1 | 1.641 | 12.936 | 41.359 | 79.132 | 539 | 0.53 | 0.16 |
| Re | 1 | 1.658 | 13.877 | 41.576 | 79.247 | 575 | 0.58 | 0.17 |
| Re | 1 | 1.648 | 13.813 | 42.295 | 79.855 | 824 | 0.73 | 0.24 |
| Re | 1 | 1.653 | 13.718 | 41.709 | 79.337 | 601 | 0.61 | 0.18 |

### Limits

As a test, six supercells were drawn from the harmonic phonons' own distribution of displacements, with zero-point motion. This is the rms force that the harmonic constants miss in them, as a share of the whole, at the first of 100, 300 and 600 K where it passes 40%. A large share need not shift an element's mean frequency much.

| T (K) | All atoms of S10 | H | Ho | Re |
| --- | --- | --- | --- | --- |
| 100 | 35% | 34% | 48% | 36% |
| 600 | 45% | 45% | 57% | 43% |

The motion is harmonic, so the peaks are symmetric. These values have no error bar of their own. In S10 45% of the rms force at 600 K isn't harmonic, so its values at that temperature and above are rough. For Ho in S10 48% of the rms force isn't harmonic at 100 K, so that element's motion is rough from there. No separate long-range electric term is added to the phonons, so the splitting of longitudinal from transverse optical modes is missing at Γ and rough near it. The H–H shell has no clear end, as the next distance after 1.650 Å is 1.750 Å. The Ho–H shell has no clear end, as the next distance after 2.984 Å is 3.082 Å. A shell ends at the widest gap in its distances that begins within 1.35 times the shortest. For loose contacts a small change of structure can move that end far, so their counts and means can't be compared between polymorphs. The H–H contacts stop at 1.650 Å, and the next is at 1.750 Å. Hydrogen's ln β is rough, since it is first order in a mass that doubles.

## Optical properties of Ho2Re3H18 in polymorph S10

It is one ordered structure, in space group P1.

#### Set-up

The cell has 46 atoms, and these vectors in Å, which fix the axes x, y and z and all fractional coordinates: a₁ = (4.6835, -0.0004, -0.0009); a₂ = (-2.2099, 8.3260, -0.0018); a₃ = (-0.2873, -2.6631, 8.8379). The 4f electrons of Ho are kept in the core, so their levels, moments and transitions are left out. The ground state is that of r²SCAN+rVV10 in VASP, at 600 eV on a 5×3×3 mesh, with 162 valence electrons.

```
       N       E                     dE             d eps       ncg     rms          rms(c)
DAV:   1    -0.586272230792E+03   -0.58627E+03   -0.59782E+00  8530   0.122E+01    0.292E+01
DAV:   2    -0.586154287932E+03    0.11794E+00   -0.38427E-01  9610   0.287E+00    0.309E+01
DAV:   3    -0.586174741035E+03   -0.20453E-01   -0.47035E-02  9560   0.766E-01    0.330E+01
DAV:   4    -0.586261187969E+03   -0.86447E-01   -0.26612E-01  8370   0.227E+00    0.765E+00
DAV:   5    -0.586142883832E+03    0.11830E+00   -0.15066E-01  9590   0.158E+00    0.322E+00
DAV:   6    -0.586148834515E+03   -0.59507E-02   -0.37098E-02  8880   0.617E-01    0.212E+00
DAV:   7    -0.586147424991E+03    0.14095E-02   -0.50082E-03  9610   0.298E-01    0.844E-01
DAV:   8    -0.586147475898E+03   -0.50907E-04   -0.11650E-03  9520   0.112E-01    0.453E-01
DAV:   9    -0.586147471345E+03    0.45536E-05   -0.16157E-04  9740   0.523E-02    0.191E-01
DAV:  10    -0.586147472352E+03   -0.10072E-05   -0.28917E-05  5130   0.269E-02
   1 F= -.58614747E+03 E0= -.58614747E+03  d E =-.330642E-37
```

Its density was then held while many empty bands were found on other meshes. ε₂ is the sum of the squared dipoles of all the vertical transitions at each energy, integrated by tetrahedra, and ε₁ follows from it by the Kramers–Kronig relation. This treats electrons and holes as independent, so it has no excitons, no local fields and no transitions that need a phonon. These are the optical run's main settings.

```
ENCUT = 600
NBANDS = 191
ISMEAR = -5
SIGMA = 0.03
METAGGA = R2SCAN
LUSE_VDW = True
BPARAM = 11.95
CPARAM = 0.0093
ICHARG = 11
LOPTICS = True
OMEGAMAX = 120
NEDOS = 12001
CSHIFT = 1e-06
```

#### Convergence

On the 4×3×2 mesh VASP's real part begins with the static tensor:

```
  frequency dependent      REAL DIELECTRIC FUNCTION (independent particle, no local field effects) density-density
     E(ev)        X           Y           Z          XY          YZ          ZX
    0.000000    8.283134    8.451985    8.060806   -0.232347    0.153604    0.311405
```

On the 6×4×3 mesh VASP's real part begins with the static tensor:

```
  frequency dependent      REAL DIELECTRIC FUNCTION (independent particle, no local field effects) density-density
     E(ev)        X           Y           Z          XY          YZ          ZX
    0.000000    8.301208    8.449843    8.049328   -0.230561    0.157302    0.314713
```

| Mesh | Distinct points | Bands | Complete to (eV) | Least direct gap (eV) | ε₁(0) along x | Along y | Along z | Mean |
| --- | --- | --- | --- | --- | --- | --- | --- | --- |
| 4×3×2 | 14 | 200 | 22.91 | 1.648 | 8.283 | 8.452 | 8.061 | 8.265 |
| 6×4×3 | 38 | 200 | 22.58 | 1.595 | 8.301 | 8.450 | 8.049 | 8.267 |

A run is complete up to its top band's lowest level, measured from the valence top. VASP rounds the number of bands up to suit its processors, so two meshes can have unlike numbers. The finer mesh is the one used from here on. As a check, the static limit was also summed directly from the dipoles at the mesh's points, as ε = 1 + (8π e²/V) Σ w r²/ΔE, where r² is the squared dipole as a mean over x, y and z, with e² = 14.400 eV Å, V = 344.60 Å³ and w each point's weight with its spins. That gives 8.270, against 8.267 from VASP. Up to 20 eV, where both runs are complete, this sum is 8.065 on the coarser mesh and 8.060 on the finer. The table shows how this sum and the oscillator strengths build up with the transitions' energy.

| Up to (eV) | ε₁(0) so far | Electrons' worth of strength |
| --- | --- | --- |
| 2 | 1.272 | 0.23 |
| 3 | 2.345 | 1.96 |
| 4 | 3.292 | 4.83 |
| 5 | 3.948 | 8.16 |
| 6 | 4.677 | 13.73 |
| 7 | 5.494 | 22.35 |
| 8 | 6.168 | 31.81 |
| 9 | 6.694 | 41.26 |
| 10 | 7.044 | 49.12 |
| 12 | 7.514 | 63.12 |
| 14 | 7.773 | 73.91 |
| 16 | 7.924 | 82.31 |
| 18 | 8.011 | 88.51 |
| 20 | 8.060 | 92.96 |
| 22 | 8.092 | 96.42 |
| 24 | 8.113 | 99.18 |
| 26 | 8.124 | 100.91 |
| 28 | 8.146 | 105.01 |
| 30 | 8.188 | 113.86 |
| all | 8.270 | 147.35 |

A complete set of bands would give about the cell's 162 electrons, so 15 are missing, all in transitions above 22.58 eV. One electron's strength at the energy ΔE adds (4π e² ħ²/mV)/ΔE² = 4.00 eV²/ΔE² to the static permittivity. So the permittivity here is too low, by at most 15 × 4.00/22.58² = 0.11, and by less as far as those transitions lie higher.

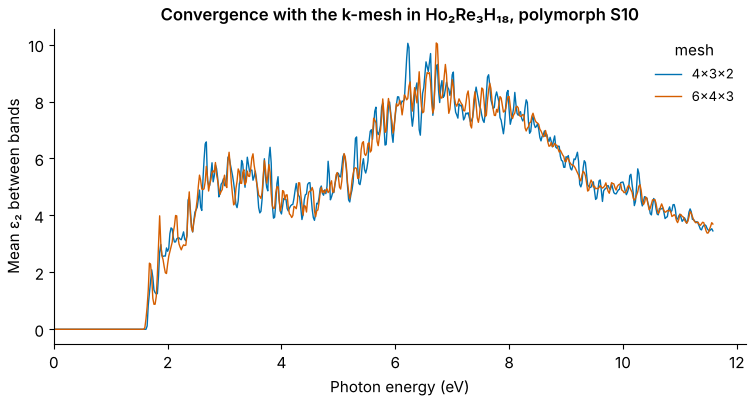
The mean ε₂ of transitions between bands on each k-mesh, as calculated, with no shift and no further smoothing.

#### The gap

The band edges were sought on the finer mesh and in a further run at the held density, at Γ and at the band edges' own points. These are VASP's levels in eV round the gap, where the edges and the least direct gap lie.

```
 k-point    11 :       0.0000    0.5000    0.0000
  band No.  band energies     occupation
     80       3.8257      2.00000
     81       4.0946      2.00000
     82       5.7156      0.00000
     83       5.8192      0.00000
 k-point     1 :      -0.1667    0.2500    0.3333
  band No.  band energies     occupation
     80       3.7607      2.00000
     81       3.9598      2.00000
     82       5.5547      0.00000
     83       5.9418      0.00000
```

So r²SCAN+rVV10 has the valence top at (0, 0.5, 0) and the conduction bottom at (-0.167, 0.25, 0.333), and its gap is 5.5547 − 4.0946 = 1.460 eV. The least direct gap is 1.595 eV, at (-0.167, 0.25, 0.333).

A semilocal functional tends to make gaps too narrow, so the levels were calculated again in the hybrid HSE06. A gap needs fewer k-points than a spectrum does. It was run at 500 eV on a 4×2×2 mesh, with the band edges' own points added at no weight where the mesh lacks them. r²SCAN was run first with the same settings and no rVV10, to give the starting orbitals and a gap to compare with.

```
 k-point     4 :       0.0000    0.5000    0.0000
  band No.  band energies     occupation
     74       2.4213      2.00000
     75       2.6880      2.00000
     76       4.3096      0.00000
     77       4.4159      0.00000
 k-point    14 :      -0.2000    0.3333    0.3333
  band No.  band energies     occupation
     74       2.3485      2.00000
     75       2.5726      2.00000
     76       4.1655      0.00000
     77       4.5183      0.00000
```

Its gap is 4.1655 − 2.6880 = 1.477 eV, and its least direct gap among these few points 1.593 eV. The hybrid then took these settings and cycles.

```
ENCUT = 500
NBANDS = 96
GGA = PE
LHFCALC = True
HFSCREEN = 0.20787
PRECFOCK = Fast
```

```
       N       E                     dE             d eps       ncg     rms          rms(c)
DAV:   1    -0.256259144041E+03   -0.25626E+03   -0.42394E+00  5040   0.130E+01    0.295E+00
DAV:   2    -0.256293588182E+03   -0.34444E-01   -0.34591E-01  5376   0.469E+00    0.344E+00
DAV:   3    -0.256287260080E+03    0.63281E-02   -0.40426E-02  5376   0.174E+00    0.322E+00
DAV:   4    -0.256282882769E+03    0.43773E-02   -0.86806E-03  3624   0.776E-01    0.288E+00
DAV:   5    -0.256280409517E+03    0.24733E-02   -0.40501E-03  3284   0.571E-01    0.234E+00
DAV:   6    -0.256279082705E+03    0.13268E-02   -0.25940E-03  2980   0.392E-01    0.182E+00
DAV:   7    -0.256278379476E+03    0.70323E-03   -0.56272E-04  2204   0.374E-01    0.143E+00
DAV:   8    -0.256278005094E+03    0.37438E-03   -0.53136E-04  2172   0.366E-01
   1 F= -.25627801E+03 E0= -.25627801E+03  d E =-.935226E-23
```

These are its levels at every point that was run.

```
 k-point     1 :       0.0000    0.0000    0.0000
  band No.  band energies     occupation
     74       1.8786      2.00000
     75       2.1739      2.00000
     76       4.5064      0.00000
     77       4.8885      0.00000
 k-point     2 :       0.2500    0.0000    0.0000
  band No.  band energies     occupation
     74       1.9327      2.00000
     75       2.0275      2.00000
     76       4.5954      0.00000
     77       4.8723      0.00000
 k-point     3 :       0.5000    0.0000    0.0000
  band No.  band energies     occupation
     74       1.7838      2.00000
     75       1.9161      2.00000
     76       4.6123      0.00000
     77       4.8601      0.00000
 k-point     4 :       0.0000    0.5000    0.0000
  band No.  band energies     occupation
     74       2.0123      2.00000
     75       2.2158      2.00000
     76       4.5470      0.00000
     77       4.6498      0.00000
 k-point     5 :       0.2500    0.5000    0.0000
  band No.  band energies     occupation
     74       1.9209      2.00000
     75       2.1328      2.00000
     76       4.5386      0.00000
     77       4.7041      0.00000
 k-point     6 :       0.5000    0.5000    0.0000
  band No.  band energies     occupation
     74       1.6791      2.00000
     75       2.0210      2.00000
     76       4.6293      0.00000
     77       4.8379      0.00000
 k-point     7 :       0.0000    0.0000    0.5000
  band No.  band energies     occupation
     74       1.8965      2.00000
     75       2.0849      2.00000
     76       4.4423      0.00000
     77       4.9017      0.00000
 k-point     8 :       0.2500    0.0000    0.5000
  band No.  band energies     occupation
     74       1.9241      2.00000
     75       2.0471      2.00000
     76       4.5013      0.00000
     77       4.8804      0.00000
 k-point     9 :       0.5000    0.0000    0.5000
  band No.  band energies     occupation
     74       1.7627      2.00000
     75       1.8995      2.00000
     76       4.6490      0.00000
     77       4.8021      0.00000
 k-point    10 :       0.0000    0.5000    0.5000
  band No.  band energies     occupation
     74       2.0490      2.00000
     75       2.1984      2.00000
     76       4.5475      0.00000
     77       4.7480      0.00000
 k-point    11 :       0.2500    0.5000    0.5000
  band No.  band energies     occupation
     74       1.9441      2.00000
     75       2.0829      2.00000
     76       4.5854      0.00000
     77       4.7634      0.00000
 k-point    12 :       0.5000    0.5000    0.5000
  band No.  band energies     occupation
     74       1.6529      2.00000
     75       1.9942      2.00000
     76       4.6081      0.00000
     77       4.6572      0.00000
 k-point    13 :       0.0000    0.3333    0.3333
  band No.  band energies     occupation
     74       2.0210      2.00000
     75       2.1934      2.00000
     76       4.5193      0.00000
     77       4.7340      0.00000
 k-point    14 :      -0.2000    0.3333    0.3333
  band No.  band energies     occupation
     74       1.8862      2.00000
     75       2.1225      2.00000
     76       4.4087      0.00000
     77       4.7955      0.00000
```

The valence top lies at (0, 0.5, 0) and the conduction bottom at (-0.2, 0.333, 0.333), so the gap is 4.4087 − 2.2158 = 2.193 eV. Among these points the least direct gap is 2.286 eV, at (-0.2, 0.333, 0.333). At the same settings the hybrid thus changes the gap by +0.715 eV. Those settings, with no rVV10, a lower cutoff and fewer points, take the gap from r²SCAN+rVV10's 1.460 to 1.478 eV, which no error bar here covers. Against the gap of the spectrum's own bands, HSE06's lies 2.1929 − 1.4601 = 0.7328 eV higher. Moving all their empty levels up by that puts their least direct gap at 1.595 + 0.733 = 2.33 eV.

For an error bar both were run again on a 3×2×2 mesh. First r²SCAN, then HSE06:

```
 k-point     3 :       0.0000    0.5000    0.0000
  band No.  band energies     occupation
     74       2.4210      2.00000
     75       2.6882      2.00000
     76       4.3097      0.00000
     77       4.4162      0.00000
 k-point    10 :      -0.2000    0.3333    0.3333
  band No.  band energies     occupation
     74       2.3487      2.00000
     75       2.5727      2.00000
     76       4.1657      0.00000
     77       4.5182      0.00000
```

```
 k-point     3 :       0.0000    0.5000    0.0000
  band No.  band energies     occupation
     74       2.0126      2.00000
     75       2.2163      2.00000
     76       4.5470      0.00000
     77       4.6494      0.00000
 k-point    10 :      -0.2000    0.3333    0.3333
  band No.  band energies     occupation
     74       1.8870      2.00000
     75       2.1227      2.00000
     76       4.4077      0.00000
     77       4.7953      0.00000
```

Here the gaps are 4.1657 − 2.6882 = 1.478 eV and 4.4077 − 2.2163 = 2.191 eV, so the hybrid's change is +0.714 eV. HSE06's gaps on the two meshes differ by |2.1929 − 2.1914| = 0.0015 eV.

Heavy atoms' orbitals make up part of the band edges, so r²SCAN was also run with spinors and spin–orbit coupling, self-consistently on a 3×2×2 mesh with the band edges' own points added. Without the coupling it gave edges that are already printed above. These are the edges with it, where each level holds one electron.

```
 k-point    13 :       0.0000    0.3333    0.3333
  band No.  band energies     occupation
    147       2.4214      1.00000
    148       2.4512      1.00000
    149       2.6201      1.00000
    150       2.7168      1.00000
    151       4.2409      0.00000
    152       4.3034      0.00000
    153       4.4321      0.00000
    154       4.4969      0.00000
 k-point    14 :      -0.2000    0.3333    0.3333
  band No.  band energies     occupation
    147       2.3151      1.00000
    148       2.3800      1.00000
    149       2.4951      1.00000
    150       2.6712      1.00000
    151       4.1325      0.00000
    152       4.1693      0.00000
    153       4.4619      0.00000
    154       4.5190      0.00000
```

The gap goes from 4.1657 − 2.6882 = 1.478 eV to 4.1325 − 2.7168 = 1.416 eV, a change of -0.062 eV. Added to HSE06's gap, that gives 2.13 eV. The spectrum below leaves the coupling out.

#### Which transitions are allowed

A transition's oscillator strength along an axis is f = ΔE |r|² / (ħ²/2m), with r the dipole between its two states, read from VASP's file WAVEDER. It is added up over degenerate levels, for one spin. ħ²/2m is 3.810 eV Å². Here and below, physical constants are CODATA's. V1 is the highest filled band and C1 the lowest empty one. Here a transition counts as allowed if f reaches 0.05 along some axis, as forbidden if it stays under 0.001, and as weak in between. These are the lowest at the points of the further run, among those from at most the 11 highest filled bands to at most the 7 lowest empty ones, with r²SCAN+rVV10's own energies.

At (-0.167, 0.25, 0.333):

| ΔE (eV) | From | To | r² along x, y, z (Å²) | f along x | f along y | f along z | Kind |
| --- | --- | --- | --- | --- | --- | --- | --- |
| 1.595 | V1 (Re d 82%) | C1 (Re d 63% and Ho d 22%) | 0.1632, 0.5612, 0.0849 | 0.0683 | 0.2349 | 0.0355 | allowed |
| 1.794 | V2 (Re d 80%) | C1 (Re d 63% and Ho d 22%) | 0.1590, 0.2348, 0.0244 | 0.0749 | 0.1106 | 0.0115 | allowed |
| 1.982 | V1 (Re d 82%) | C2 (Re d 63% and Ho d 24%) | 0.0015, 0.0022, 0.0642 | 0.0008 | 0.0011 | 0.0334 | weak |
| 2.042 | V3 (Re d 76%) | C1 (Re d 63% and Ho d 22%) | 0.2715, 0.0065, 0.1994 | 0.1455 | 0.0035 | 0.1069 | allowed |
| 2.147 | V1 (Re d 82%) | C3 (Re d 61% and Ho d 28%) | 0.0336, 0.1206, 0.0276 | 0.0189 | 0.0680 | 0.0155 | allowed |
| 2.181 | V2 (Re d 80%) | C2 (Re d 63% and Ho d 24%) | 0.1003, 0.0354, 0.0248 | 0.0574 | 0.0203 | 0.0142 | allowed |
| 2.286 | V4 (Re d 77%) | C1 (Re d 63% and Ho d 22%) | 0.0072, 0.0089, 0.0612 | 0.0043 | 0.0053 | 0.0367 | weak |
| 2.346 | V2 (Re d 80%) | C3 (Re d 61% and Ho d 28%) | 0.0248, 0.1227, 0.0207 | 0.0153 | 0.0755 | 0.0127 | allowed |
| 2.385 | V1 (Re d 82%) | C4 (Re d 61% and Ho d 26%) | 0.2143, 0.1138, 0.2405 | 0.1342 | 0.0713 | 0.1506 | allowed |
| 2.429 | V3 (Re d 76%) | C2 (Re d 63% and Ho d 24%) | 0.0395, 0.1183, 0.0325 | 0.0252 | 0.0754 | 0.0207 | allowed |
| 2.466 | V5 (Re d 78%) | C1 (Re d 63% and Ho d 22%) | 0.0442, 0.0032, 0.0775 | 0.0286 | 0.0021 | 0.0501 | allowed |
| 2.502 | V6 (Re d 79%) | C1 (Re d 63% and Ho d 22%) | 0.4693, 0.1839, 0.0757 | 0.3082 | 0.1207 | 0.0497 | allowed |

At (0, 0.333, 0.333):

| ΔE (eV) | From | To | r² along x, y, z (Å²) | f along x | f along y | f along z | Kind |
| --- | --- | --- | --- | --- | --- | --- | --- |
| 1.652 | V1 (Re d 81%) | C1 (Re d 60% and Ho d 22%) | 0.0020, 0.5621, 0.0479 | 0.0009 | 0.2438 | 0.0208 | allowed |
| 1.831 | V1 (Re d 81%) | C2 (Re d 67% and Ho d 20%) | 0.0582, 0.0680, 0.0425 | 0.0279 | 0.0327 | 0.0204 | weak |
| 1.854 | V2 (Re d 80%) | C1 (Re d 60% and Ho d 22%) | 0.1333, 0.0678, 0.0012 | 0.0649 | 0.0330 | 0.0006 | allowed |
| 1.965 | V1 (Re d 81%) | C3 (Re d 60% and Ho d 27%) | 0.0023, 0.1473, 0.0199 | 0.0012 | 0.0760 | 0.0102 | allowed |
| 2.032 | V2 (Re d 80%) | C2 (Re d 67% and Ho d 20%) | 0.0306, 0.0417, 0.0365 | 0.0163 | 0.0222 | 0.0195 | weak |
| 2.137 | V3 (Re d 73%) | C1 (Re d 60% and Ho d 22%) | 0.0806, 0.0231, 0.2327 | 0.0452 | 0.0129 | 0.1305 | allowed |
| 2.167 | V2 (Re d 80%) | C3 (Re d 60% and Ho d 27%) | 0.0057, 0.0413, 0.0211 | 0.0032 | 0.0235 | 0.0120 | weak |
| 2.315 | V3 (Re d 73%) | C2 (Re d 67% and Ho d 20%) | 0.0225, 0.0832, 0.0393 | 0.0137 | 0.0506 | 0.0239 | allowed |
| 2.319 | V1 (Re d 81%) | C4 (Re d 58% and Ho d 29%) | 0.0501, 0.0029, 0.2276 | 0.0305 | 0.0018 | 0.1385 | allowed |
| 2.445 | V1 (Re d 81%) | C5 (Re d 56% and Ho d 31%) | 0.0099, 0.0003, 0.0425 | 0.0063 | 0.0002 | 0.0273 | weak |
| 2.450 | V3 (Re d 73%) | C3 (Re d 60% and Ho d 27%) | 0.0275, 0.0800, 0.0070 | 0.0177 | 0.0514 | 0.0045 | allowed |
| 2.519 | V4 (Re d 78%) | C1 (Re d 60% and Ho d 22%) | 0.1065, 0.0518, 0.0566 | 0.0704 | 0.0343 | 0.0374 | allowed |

At (-0.2, 0.333, 0.333):

| ΔE (eV) | From | To | r² along x, y, z (Å²) | f along x | f along y | f along z | Kind |
| --- | --- | --- | --- | --- | --- | --- | --- |
| 1.597 | V1 (Re d 83%) | C1 (Re d 64% and Ho d 22%) | 0.0791, 0.5426, 0.0645 | 0.0332 | 0.2275 | 0.0271 | allowed |
| 1.823 | V2 (Re d 80%) | C1 (Re d 64% and Ho d 22%) | 0.2619, 0.2017, 0.0289 | 0.1253 | 0.0965 | 0.0138 | allowed |
| 1.951 | V1 (Re d 83%) | C2 (Re d 65% and Ho d 23%) | 0.0337, 0.0137, 0.0673 | 0.0173 | 0.0070 | 0.0344 | weak |
| 2.080 | V3 (Re d 76%) | C1 (Re d 64% and Ho d 22%) | 0.3004, 0.0130, 0.1492 | 0.1640 | 0.0071 | 0.0815 | allowed |
| 2.115 | V1 (Re d 83%) | C3 (Re d 61% and Ho d 27%) | 0.0676, 0.1959, 0.0232 | 0.0375 | 0.1087 | 0.0129 | allowed |
| 2.177 | V2 (Re d 80%) | C2 (Re d 65% and Ho d 23%) | 0.1096, 0.0434, 0.0189 | 0.0626 | 0.0248 | 0.0108 | allowed |
| 2.326 | V4 (Re d 78%) | C1 (Re d 64% and Ho d 22%) | 0.0241, 0.0141, 0.0542 | 0.0147 | 0.0086 | 0.0331 | weak |
| 2.340 | V2 (Re d 80%) | C3 (Re d 61% and Ho d 27%) | 0.0561, 0.1295, 0.0077 | 0.0345 | 0.0796 | 0.0047 | allowed |
| 2.372 | V1 (Re d 83%) | C4 (Re d 59% and Ho d 27%) | 0.1178, 0.0722, 0.2306 | 0.0734 | 0.0449 | 0.1436 | allowed |
| 2.434 | V3 (Re d 76%) | C2 (Re d 65% and Ho d 23%) | 0.0330, 0.1719, 0.0295 | 0.0211 | 0.1098 | 0.0188 | allowed |
| 2.486 | V5 (Re d 79%) | C1 (Re d 64% and Ho d 22%) | 0.2558, 0.0663, 0.0995 | 0.1669 | 0.0432 | 0.0649 | allowed |
| 2.529 | V6 (Re d 79%) | C1 (Re d 64% and Ho d 22%) | 0.1875, 0.1342, 0.0301 | 0.1245 | 0.0890 | 0.0200 | allowed |

At Γ:

| ΔE (eV) | From | To | r² along x, y, z (Å²) | f along x | f along y | f along z | Kind |
| --- | --- | --- | --- | --- | --- | --- | --- |
| 1.712 | V1 (Re d 83%) | C1 (Re d 63% and Ho d 19%) | 0.0712, 0.4056, 0.1262 | 0.0320 | 0.1822 | 0.0567 | allowed |
| 1.994 | V2 (Re d 78%) | C1 (Re d 63% and Ho d 19%) | 0.0035, 0.0019, 0.2016 | 0.0018 | 0.0010 | 0.1055 | allowed |
| 2.034 | V1 (Re d 83%) | C2 (Re d 65% and Ho d 22%) | 0.1309, 0.0305, 0.0875 | 0.0699 | 0.0163 | 0.0467 | allowed |
| 2.036 | V3 (Re d 77% and Ho d 15%) | C1 (Re d 63% and Ho d 19%) | 0.0000, 0.1712, 0.0008 | 0.0000 | 0.0915 | 0.0004 | allowed |
| 2.110 | V1 (Re d 83%) | C3 (Re d 56% and Ho d 29%) | 0.1194, 0.4859, 0.0053 | 0.0661 | 0.2691 | 0.0029 | allowed |
| 2.306 | V1 (Re d 83%) | C4 (Re d 48% and Ho d 38%) | 0.0252, 0.0022, 0.2101 | 0.0152 | 0.0013 | 0.1272 | allowed |
| 2.317 | V2 (Re d 78%) | C2 (Re d 65% and Ho d 22%) | 0.0009, 0.0003, 0.0513 | 0.0006 | 0.0002 | 0.0312 | weak |
| 2.359 | V3 (Re d 77% and Ho d 15%) | C2 (Re d 65% and Ho d 22%) | 0.0345, 0.0064, 0.0063 | 0.0214 | 0.0040 | 0.0039 | weak |
| 2.392 | V2 (Re d 78%) | C3 (Re d 56% and Ho d 29%) | 0.0423, 0.0369, 0.1608 | 0.0266 | 0.0232 | 0.1010 | allowed |
| 2.434 | V3 (Re d 77% and Ho d 15%) | C3 (Re d 56% and Ho d 29%) | 0.0134, 0.0027, 0.0004 | 0.0085 | 0.0018 | 0.0003 | weak |
| 2.513 | V4 (Re d 75%) | C1 (Re d 63% and Ho d 19%) | 0.0059, 0.0752, 0.0074 | 0.0039 | 0.0496 | 0.0049 | weak |
| 2.589 | V2 (Re d 78%) | C4 (Re d 48% and Ho d 38%) | 0.0045, 0.0417, 0.0665 | 0.0030 | 0.0284 | 0.0452 | weak |

The lowest transition, at (-0.167, 0.25, 0.333), goes from Re d 82% to Re d 63% and Ho d 22%. It is allowed, with f = 0.235 along y.

#### The spectrum

These are rows of VASP's imaginary part, every 0.1 eV and then every 0.5, on the 6×4×3 mesh, from just under the gap, before any shift.

```
  frequency dependent IMAGINARY DIELECTRIC FUNCTION (independent particle, no local field effects) density-density
     E(ev)      X         Y         Z        XY        YZ        ZX
    1.300000    0.000000    0.000000    0.000000    0.000000    0.000000    0.000000
    1.400000    0.000000    0.000000    0.000000    0.000000    0.000000    0.000000
    1.500000    0.000000    0.000000    0.000000    0.000000    0.000000    0.000000
    1.600000    0.010841    0.068907    0.011656    0.002288    0.015212    0.006737
    1.700000    1.406262    4.604324    0.986999    0.592942    1.192255    0.522576
    1.800000    1.357043    1.511914    0.424712   -0.261007    0.199542    0.213774
    1.900000    3.977654    2.412347    1.375087   -0.747839    0.158037    0.807963
    2.000000    3.015746    2.679906    1.234170   -1.105845    0.100276    0.637650
    2.100000    4.456130    3.912644    2.103510   -1.689167    0.079254    0.923091
    2.200000    3.553096    3.871825    1.587223   -1.675086    0.370505    0.203084
    2.300000    3.229906    3.208057    2.399488   -0.959882    0.038126    0.525461
    2.400000    4.437448    3.643325    3.959228   -0.836689   -0.017690    1.286077
    2.500000    4.981090    4.081920    3.612797   -1.289303    0.409212   -0.115376
    2.600000    6.209529    4.589812    3.854034   -2.202946    0.513103   -0.948369
    2.700000    6.879318    4.287360    4.922811   -1.725741    0.353148   -0.249526
    2.800000    6.321566    5.490416    4.774818   -1.562689    0.505375   -0.065035
    2.900000    4.942405    5.246853    4.708436   -1.330061    0.534009   -0.617013
    3.000000    4.144035    6.704207    5.648030   -0.065413    0.557098    0.048749
    3.100000    4.857908    5.892944    6.502242    0.623985    0.574278    0.512128
    3.200000    3.744704    5.353613    6.011193    0.661471    0.109147   -0.086398
    3.300000    4.235000    5.488815    5.607717    0.455042    0.231704    0.156999
    3.400000    5.597154    6.403676    4.960186    1.245864    0.603055    0.642436
    3.500000    5.441767    6.821468    6.509320    0.123273    0.447765    0.291989
    3.600000    3.987367    4.904494    5.115272    0.113342    0.388559    0.705986
    3.700000    4.861713    6.443713    6.860191    0.564354    0.826098    0.882944
    3.800000    5.691042    5.690933    5.131055   -0.071401    1.032203    1.530616
    3.900000    4.320625    5.569174    4.589244    0.144809    0.352847    0.464030
    4.000000    3.769567    5.203937    3.943305   -0.631295    0.312071    0.622307
    4.100000    4.107199    5.524774    4.614914   -0.326360    0.504350    1.013434
    4.200000    3.516828    4.613046    3.803142   -0.210882    0.373862    0.588575
    4.300000    5.166181    5.765444    4.601356    0.248818    0.195305    0.754120
    4.400000    4.086976    5.110325    4.008466    0.561670   -0.317312    0.173576
    4.500000    4.767227    5.367632    4.461269    1.055336   -0.147145    0.001665
    4.600000    3.715833    4.430192    3.696300    0.475309    0.125442    0.112065
    4.700000    4.661237    5.277995    5.153743    0.983585    0.036743    0.419724
    4.800000    4.600195    4.815643    5.418520    0.671285   -0.170102   -0.054634
    4.900000    4.589500    4.717097    5.002576    0.678905   -0.373766    0.155174
    5.000000    4.903477    5.137444    6.158055    0.904491   -0.616005   -0.090758
    5.100000    6.577266    5.342983    6.635933    0.797863   -0.955122    0.429961
    5.200000    4.654605    3.975106    5.028060    0.216262   -0.696366    0.490188
    5.300000    6.137976    4.868129    5.970101    0.189316   -0.893807    0.742797
    5.400000    6.956379    5.819442    6.114779    0.690499   -0.786062    0.910080
    5.500000    6.621606    5.479642    6.520925    0.276585   -0.830670    0.514361
    5.600000    6.923242    6.066458    7.423072    0.599407   -0.865265    0.852108
    5.700000    6.304150    5.945916    6.952828    0.165865   -0.434316    0.586792
    5.800000    7.225238    7.008289    8.801625    0.217263   -0.412201    0.717392
    5.900000    8.263176    7.189180    8.106542    0.521055   -0.584432    0.599530
    6.000000    7.706940    7.756763    7.508830    0.314844   -0.219770    0.371065
    6.100000    7.849929    7.699051    8.156896    0.467495   -0.418523    0.134432
    6.200000    7.805001    7.948355    8.534870    0.641812   -0.646572   -0.358452
    6.300000    7.293846    6.987080    8.268276    0.671616   -0.328315    0.067694
    6.400000    8.464011    8.029602    8.791466    0.702195    0.094495    0.223326
    6.500000    7.707781    7.532256    7.497459    0.496191    0.307742    0.462581
    6.600000    9.352084    9.061820    8.752421   -0.230285    0.824915    0.267212
    6.700000    8.989990    9.801280    8.458929    0.279832    0.201643   -0.507411
    6.800000    7.731772    8.827962    7.819270    0.359174    0.419637   -0.505944
    6.900000    8.575656    9.840685    8.637797    0.446116    0.378596   -0.250907
    7.000000    9.038545    9.340280    8.331452    0.192334    0.150783    0.035961
    7.100000    7.576663    8.444289    7.753139    0.198942   -0.034400   -0.459551
    7.200000    6.969401    8.546387    7.281648    0.178148   -0.221015   -0.114907
    7.300000    7.658427    8.397130    8.267339   -0.325358   -0.207189   -0.149489
    7.400000    7.958324    8.449933    8.756089   -0.093810    0.053210   -0.232217
    7.500000    7.465081    8.621830    7.947136    0.128849    0.432192   -0.427035
    7.600000    6.928657    7.630733    7.841498   -0.007051   -0.235025   -0.495917
    7.700000    8.188037    7.872054    8.042022   -0.271317    0.187598   -0.563219
    7.800000    7.405064    7.636662    7.673068   -0.401919    0.274726    0.047690
    7.900000    8.059728    7.729124    7.198050    0.214493   -0.200192   -0.025052
    8.000000    8.279039    7.738162    8.506228   -0.303188    0.084731   -0.112365
    8.100000    7.672870    7.326362    7.677101   -0.110051    0.152734   -0.126794
    8.200000    7.328718    7.146226    7.978476    0.203781    0.018991    0.203409
    8.300000    6.571475    7.025689    7.312750   -0.179013    0.341717    0.124862
    8.400000    7.473106    7.053223    7.887247   -0.219753   -0.196939    0.116979
    8.500000    7.038003    7.057588    7.595266   -0.355086   -0.212023    0.283687
    8.600000    6.430463    6.861349    6.960301   -0.392298   -0.179206    0.208656
    8.700000    6.290906    6.401513    6.551914   -0.154884   -0.143982    0.247563
    8.800000    6.532606    6.234337    6.856350   -0.444339   -0.330644    0.194264
    8.900000    6.256676    6.142930    6.469835   -0.342542   -0.120124    0.209585
    9.000000    5.405987    5.902766    6.308173   -0.335075   -0.082368    0.317768
    9.100000    5.701631    5.808108    5.875904   -0.264339   -0.066235    0.071488
    9.200000    5.246760    5.464716    5.767055   -0.180580   -0.060338    0.107095
    9.300000    5.705150    5.303785    5.596341   -0.163200   -0.116638   -0.063097
    9.400000    4.858033    4.905224    4.903506   -0.308984   -0.158187   -0.019881
    9.500000    5.004988    4.990702    5.122171   -0.068138   -0.118426    0.132777
    9.600000    4.904692    5.274240    5.019966   -0.061049    0.037861    0.087434
    9.700000    5.070459    5.313042    5.214698   -0.597510    0.050037    0.228885
    9.800000    5.221369    5.456491    4.833280   -0.164589    0.136365    0.030470
    9.900000    5.019462    5.304258    4.814763   -0.200077    0.112128    0.049747
   10.000000    5.056746    4.849236    4.718354   -0.364896    0.012445    0.182997
   10.100000    5.138898    5.477460    4.695364   -0.276739   -0.003537    0.030948
   10.200000    4.686189    4.629193    4.245974   -0.109203    0.055661    0.076769
   10.300000    5.000018    5.421644    4.877340   -0.119468    0.043220    0.012576
   10.400000    4.776447    4.801582    4.470104   -0.091867    0.153408   -0.138407
   10.500000    4.315922    4.479731    4.367708   -0.059327    0.239046   -0.066556
   10.600000    4.274645    4.374788    3.957808   -0.199390    0.189551   -0.000502
   10.700000    4.327833    4.399820    4.079203   -0.170431    0.198897   -0.048980
   10.800000    4.145885    4.263235    3.998269   -0.318777    0.187229   -0.022443
   10.900000    3.996075    4.178880    3.881891   -0.077594    0.280110   -0.219687
   11.000000    4.149787    4.093509    3.951061   -0.098188    0.278051   -0.112413
   11.100000    3.948951    3.653403    3.740756   -0.019379    0.212316   -0.101215
   11.200000    4.269670    4.025021    3.899202   -0.133759    0.084614   -0.175958
   11.300000    3.830650    3.731959    3.717008   -0.057025    0.197040   -0.201696
   11.400000    3.719845    3.747867    3.811743    0.029486    0.077206   -0.110842
   11.500000    3.460234    3.291552    3.389173   -0.056981    0.138604   -0.121024
   12.000000    3.415014    3.167558    3.546609   -0.027940    0.283734    0.109527
   12.500000    3.162541    2.612308    3.136370   -0.070561    0.083669    0.026974
   13.000000    2.855668    2.162493    2.541137   -0.149573   -0.028347   -0.092055
   13.500000    2.520426    2.067559    2.153569   -0.024847   -0.071773   -0.121191
   14.000000    2.204256    1.846733    2.048515    0.007183   -0.024755   -0.104415
   14.500000    2.051807    1.856882    1.999767   -0.013586   -0.046429   -0.057806
   15.000000    1.749907    1.661790    1.734590    0.067113   -0.051580    0.017993
   15.500000    1.569997    1.624381    1.646597    0.032726   -0.033502    0.014725
   16.000000    1.309950    1.489101    1.377926   -0.010084    0.004055    0.037520
   16.500000    1.219832    1.334622    1.255482    0.029198   -0.011216    0.013776
   17.000000    1.122748    1.229279    1.176267   -0.002726   -0.001810   -0.026279
   17.500000    1.041851    1.099431    0.962076    0.005681    0.004115   -0.027116
   18.000000    0.867988    0.923347    0.829998    0.023747    0.037703   -0.058320
   18.500000    0.737020    0.834927    0.792115    0.041204    0.037066   -0.027337
   19.000000    0.732612    0.732255    0.691380    0.015615   -0.015555   -0.024312
   19.500000    0.642698    0.660790    0.628722    0.013124   -0.043730   -0.021615
   20.000000    0.650749    0.607229    0.623440    0.018490   -0.005709   -0.029517
   20.500000    0.550151    0.559465    0.540005    0.009389   -0.014158    0.000366
   21.000000    0.544657    0.549450    0.529451    0.007793    0.005133   -0.004351
   21.500000    0.491184    0.456919    0.446063    0.005631   -0.005194   -0.009191
   22.000000    0.440880    0.442015    0.416713    0.012337   -0.004900   -0.004789
   22.500000    0.409801    0.400811    0.397218    0.004362   -0.003919   -0.007901
```

Every transition under 30 eV was moved up by the 0.733 eV that brings the gap to HSE06's, with its dipole kept, and ε₁ was found again. That takes the mean static permittivity from 8.27 to 7.33, with principal values from 6.93 to 7.59.

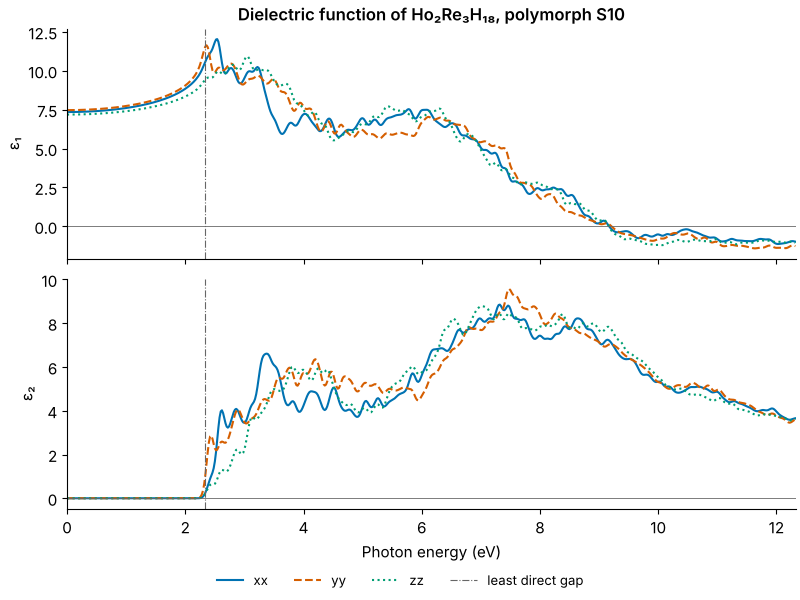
The real (top) and imaginary (bottom) diagonal parts of the dielectric tensor from independent transitions in r²SCAN+rVV10, moved up by 0.73 eV to HSE06's gap, smoothed by 0.05 eV.

The table gives the tensor that results, in the axes above, each value as a mean over 0.02 eV. The complex index is n + ik = √ε, the absorption coefficient is α = 4πk/λ, and the reflectance face on is |(√ε − 1)/(√ε + 1)|². In the table n, k and α are those of the mean of the tensor's diagonal, and R is the mean over its three principal polarisations.

| Energy (eV) | ε₁ xx | ε₁ yy | ε₁ zz | ε₁ xy | ε₁ xz | ε₁ yz | ε₂ xx | ε₂ yy | ε₂ zz | ε₂ xy | ε₂ xz | ε₂ yz | n | k | α (1/µm) | R (%) |
| --- | --- | --- | --- | --- | --- | --- | --- | --- | --- | --- | --- | --- | --- | --- | --- | --- |
| 0.0 | 7.35 | 7.47 | 7.18 | -0.16 | 0.25 | 0.12 | 0.00 | 0.00 | 0.00 | 0.00 | 0.00 | 0.00 | 2.708 | 0.000 | 0.00 | 21.2 |
| 0.5 | 7.41 | 7.53 | 7.24 | -0.17 | 0.26 | 0.12 | 0.00 | 0.00 | 0.00 | 0.00 | 0.00 | 0.00 | 2.719 | 0.000 | 0.00 | 21.4 |
| 1.0 | 7.61 | 7.74 | 7.40 | -0.19 | 0.27 | 0.13 | 0.00 | 0.00 | 0.00 | 0.00 | 0.00 | 0.00 | 2.753 | 0.000 | 0.00 | 21.8 |
| 1.4 | 7.90 | 8.04 | 7.64 | -0.23 | 0.30 | 0.15 | 0.00 | 0.00 | 0.00 | 0.00 | 0.00 | 0.00 | 2.804 | 0.000 | 0.00 | 22.5 |
| 1.5 | 8.00 | 8.15 | 7.72 | -0.24 | 0.31 | 0.16 | 0.00 | 0.00 | 0.00 | 0.00 | 0.00 | 0.00 | 2.821 | 0.000 | 0.00 | 22.7 |
| 1.6 | 8.12 | 8.27 | 7.81 | -0.25 | 0.32 | 0.17 | 0.00 | 0.00 | 0.00 | 0.00 | 0.00 | 0.00 | 2.841 | 0.000 | 0.00 | 22.9 |
| 1.7 | 8.26 | 8.42 | 7.92 | -0.27 | 0.34 | 0.18 | 0.00 | 0.00 | 0.00 | 0.00 | 0.00 | 0.00 | 2.863 | 0.000 | 0.00 | 23.2 |
| 1.8 | 8.42 | 8.58 | 8.04 | -0.29 | 0.35 | 0.20 | 0.00 | 0.00 | 0.00 | 0.00 | 0.00 | 0.00 | 2.889 | 0.000 | 0.00 | 23.6 |
| 1.9 | 8.61 | 8.79 | 8.18 | -0.32 | 0.38 | 0.22 | 0.00 | 0.00 | 0.00 | 0.00 | 0.00 | 0.00 | 2.919 | 0.000 | 0.00 | 24.0 |
| 2.0 | 8.84 | 9.04 | 8.34 | -0.35 | 0.40 | 0.24 | 0.00 | 0.00 | 0.00 | 0.00 | 0.00 | 0.00 | 2.956 | 0.000 | 0.00 | 24.4 |
| 2.1 | 9.13 | 9.38 | 8.54 | -0.38 | 0.44 | 0.28 | 0.00 | 0.00 | 0.00 | 0.00 | 0.00 | 0.00 | 3.002 | 0.000 | 0.00 | 25.0 |
| 2.2 | 9.52 | 9.87 | 8.80 | -0.43 | 0.50 | 0.35 | 0.00 | 0.00 | 0.00 | 0.00 | 0.00 | 0.00 | 3.065 | 0.000 | 0.00 | 25.8 |
| 2.3 | 10.14 | 10.89 | 9.20 | -0.47 | 0.61 | 0.52 | 0.00 | 0.00 | 0.00 | 0.00 | 0.00 | 0.00 | 3.175 | 0.000 | 0.00 | 27.0 |
| 2.4 | 11.29 | 12.39 | 9.78 | -0.43 | 0.84 | 0.80 | 0.82 | 3.59 | 0.74 | 0.19 | 0.22 | 0.89 | 3.350 | 0.257 | 6.25 | 29.4 |
| 2.5 | 11.72 | 9.58 | 9.65 | -1.20 | 0.65 | -0.16 | 0.90 | 1.39 | 0.34 | -0.10 | 0.19 | 0.24 | 3.215 | 0.137 | 3.46 | 27.6 |
| 2.6 | 10.51 | 9.97 | 9.76 | -1.56 | 0.68 | -0.10 | 5.83 | 3.35 | 1.73 | -0.62 | 0.96 | 0.33 | 3.225 | 0.564 | 14.86 | 29.0 |
| 2.7 | 9.67 | 10.25 | 9.92 | -1.19 | 0.35 | 0.01 | 2.61 | 2.34 | 0.97 | -0.92 | 0.51 | 0.11 | 3.169 | 0.312 | 8.53 | 27.5 |
| 2.8 | 10.31 | 10.57 | 10.49 | -0.94 | 0.35 | 0.08 | 3.77 | 3.37 | 1.71 | -1.40 | 0.78 | 0.14 | 3.265 | 0.452 | 12.83 | 29.1 |
| 2.9 | 8.83 | 9.26 | 9.39 | -0.24 | -0.46 | 0.40 | 4.07 | 4.56 | 2.54 | -1.82 | 0.70 | 0.07 | 3.086 | 0.603 | 17.73 | 27.9 |
| 3.0 | 9.45 | 9.10 | 10.84 | 0.28 | 0.26 | -0.01 | 3.30 | 3.39 | 2.08 | -1.20 | 0.37 | 0.20 | 3.164 | 0.462 | 14.04 | 28.1 |
| 3.1 | 10.30 | 9.72 | 10.96 | -0.03 | -0.06 | 0.24 | 4.85 | 4.02 | 4.59 | -0.98 | 1.65 | 0.11 | 3.285 | 0.683 | 21.46 | 30.4 |
| 3.2 | 10.42 | 9.82 | 10.14 | -0.50 | -0.89 | 0.46 | 4.35 | 3.81 | 3.37 | -1.06 | -0.07 | 0.34 | 3.237 | 0.594 | 19.25 | 29.2 |
| 3.3 | 9.18 | 9.54 | 9.88 | -0.29 | -0.73 | 0.26 | 7.31 | 4.64 | 4.10 | -1.94 | -0.31 | 0.41 | 3.199 | 0.836 | 27.97 | 30.3 |
| 3.4 | 8.32 | 9.07 | 10.30 | 1.05 | 0.53 | 0.05 | 7.28 | 4.40 | 4.45 | -2.04 | -0.59 | 0.55 | 3.155 | 0.852 | 29.36 | 30.6 |
| 3.5 | 7.36 | 9.87 | 9.12 | 1.19 | 0.20 | 0.31 | 6.09 | 5.07 | 4.89 | -1.57 | 0.16 | 0.18 | 3.088 | 0.866 | 30.73 | 29.8 |
| 3.6 | 5.83 | 8.33 | 8.80 | 1.74 | 0.13 | 0.21 | 5.71 | 5.57 | 4.79 | -1.49 | -0.53 | 0.47 | 2.916 | 0.919 | 33.54 | 28.7 |
| 3.7 | 6.16 | 9.06 | 9.29 | 2.16 | 0.89 | 0.08 | 4.17 | 5.76 | 5.12 | -0.19 | -0.09 | 0.44 | 2.980 | 0.842 | 31.57 | 28.0 |
| 3.8 | 7.08 | 7.80 | 8.99 | 1.57 | 0.65 | -0.08 | 4.82 | 6.54 | 6.68 | 0.49 | 0.60 | 0.63 | 2.994 | 1.004 | 38.67 | 29.2 |
| 3.9 | 6.29 | 7.92 | 8.06 | 1.09 | 0.31 | -0.24 | 3.60 | 4.33 | 5.23 | 0.39 | 0.16 | 0.21 | 2.832 | 0.775 | 30.62 | 25.7 |
| 4.0 | 7.16 | 7.31 | 7.26 | 0.80 | 0.48 | 0.06 | 4.24 | 6.06 | 5.87 | 0.49 | 0.22 | 0.32 | 2.853 | 0.945 | 38.31 | 27.4 |
| 4.1 | 7.02 | 7.71 | 6.70 | 0.74 | 0.65 | 0.15 | 4.98 | 5.23 | 5.14 | 0.97 | 0.43 | 0.51 | 2.822 | 0.907 | 37.68 | 26.7 |
| 4.2 | 6.80 | 7.01 | 7.77 | 0.35 | 0.53 | -0.16 | 4.93 | 6.62 | 5.80 | 0.06 | 0.47 | 0.73 | 2.866 | 1.008 | 42.93 | 28.2 |
| 4.3 | 6.00 | 5.80 | 6.22 | 0.36 | 0.60 | 0.01 | 4.19 | 5.65 | 5.51 | 0.30 | 0.55 | 0.22 | 2.636 | 0.970 | 42.28 | 25.5 |
| 4.4 | 7.23 | 7.44 | 6.57 | 0.37 | 0.52 | 0.07 | 3.82 | 4.95 | 6.27 | 0.73 | 0.83 | 0.73 | 2.807 | 0.893 | 39.84 | 26.6 |
| 4.5 | 6.89 | 5.98 | 5.81 | -0.10 | 0.53 | -0.51 | 5.41 | 6.13 | 5.02 | -0.20 | 1.24 | 1.16 | 2.697 | 1.024 | 46.70 | 26.7 |
| 4.6 | 5.64 | 6.87 | 5.78 | 0.25 | -0.43 | -0.75 | 4.04 | 4.38 | 4.34 | 0.08 | 0.72 | 0.31 | 2.601 | 0.818 | 38.12 | 23.9 |
| 4.7 | 5.92 | 5.80 | 5.75 | 0.05 | 0.16 | -0.52 | 3.67 | 5.52 | 3.99 | -0.41 | 0.37 | 0.32 | 2.561 | 0.858 | 40.89 | 23.7 |
| 4.8 | 5.99 | 5.92 | 6.21 | 0.69 | 0.06 | -0.46 | 4.04 | 5.43 | 4.38 | -0.53 | 0.93 | 0.40 | 2.611 | 0.883 | 42.98 | 24.7 |
| 4.9 | 6.40 | 5.85 | 6.27 | 0.92 | -0.39 | -0.56 | 3.68 | 4.54 | 3.72 | -0.42 | 0.81 | 0.13 | 2.600 | 0.765 | 38.00 | 23.6 |
| 5.0 | 7.41 | 6.29 | 6.77 | 1.16 | -0.33 | -0.77 | 4.07 | 4.97 | 3.92 | 0.12 | 0.77 | 0.28 | 2.730 | 0.791 | 40.11 | 25.1 |
| 5.1 | 6.14 | 5.66 | 6.44 | 1.16 | -0.70 | -0.92 | 4.12 | 4.90 | 3.65 | 0.45 | 0.36 | -0.04 | 2.596 | 0.814 | 42.06 | 23.7 |
| 5.2 | 7.23 | 6.04 | 7.39 | 1.07 | -0.47 | -0.68 | 4.23 | 5.43 | 4.30 | 0.68 | 0.06 | 0.06 | 2.756 | 0.844 | 44.50 | 25.6 |
| 5.3 | 5.91 | 5.38 | 6.64 | 0.29 | -0.04 | -0.48 | 4.55 | 5.11 | 4.12 | 0.88 | -0.11 | -0.04 | 2.600 | 0.884 | 47.47 | 24.4 |
| 5.4 | 7.11 | 6.25 | 8.04 | 0.49 | -0.01 | -0.66 | 4.26 | 4.93 | 4.53 | 0.95 | 0.29 | -0.06 | 2.793 | 0.819 | 44.81 | 25.8 |
| 5.5 | 7.06 | 5.76 | 7.61 | 0.25 | -0.37 | -0.77 | 4.41 | 4.92 | 5.13 | 0.63 | 0.12 | -0.19 | 2.753 | 0.876 | 48.81 | 25.8 |
| 5.6 | 7.29 | 5.99 | 7.32 | 0.24 | 0.05 | -0.83 | 4.98 | 5.10 | 5.36 | 0.76 | 0.07 | -0.36 | 2.780 | 0.926 | 52.55 | 26.5 |
| 5.7 | 7.28 | 5.98 | 7.63 | 0.15 | 0.01 | -0.78 | 4.98 | 5.33 | 6.05 | 0.93 | 0.00 | -0.61 | 2.812 | 0.970 | 56.04 | 27.2 |
| 5.8 | 8.13 | 6.13 | 7.62 | -0.05 | 0.41 | -0.73 | 5.50 | 4.95 | 5.73 | 0.88 | 0.20 | -0.71 | 2.860 | 0.942 | 55.38 | 27.4 |
| 5.9 | 6.38 | 5.53 | 6.32 | -0.55 | 0.37 | -0.32 | 5.20 | 4.24 | 5.69 | 0.37 | 0.22 | -0.83 | 2.643 | 0.954 | 57.05 | 25.4 |
| 6.0 | 7.78 | 6.78 | 7.10 | -0.04 | 0.41 | -0.45 | 5.83 | 4.86 | 5.91 | 0.18 | 0.63 | -0.68 | 2.856 | 0.969 | 58.90 | 27.6 |
| 6.1 | 7.81 | 7.35 | 7.38 | 0.27 | 0.12 | -0.14 | 5.84 | 4.97 | 5.56 | 0.34 | 0.86 | -0.75 | 2.898 | 0.942 | 58.22 | 27.9 |
| 6.2 | 6.67 | 6.62 | 7.25 | -0.21 | -0.34 | 0.09 | 6.65 | 5.54 | 6.24 | 0.37 | 0.76 | -0.93 | 2.832 | 1.084 | 68.12 | 28.7 |
| 6.3 | 6.54 | 6.92 | 7.73 | 0.09 | 0.03 | 0.06 | 6.68 | 5.67 | 6.38 | 0.46 | 0.56 | -0.65 | 2.871 | 1.088 | 69.45 | 29.0 |
| 6.4 | 6.07 | 6.39 | 6.29 | -0.44 | -0.38 | 0.52 | 6.88 | 6.43 | 7.76 | 0.51 | 0.72 | -0.57 | 2.797 | 1.255 | 81.42 | 30.2 |
| 6.5 | 6.86 | 6.90 | 6.91 | 0.05 | -0.46 | 0.19 | 7.29 | 7.19 | 8.62 | 0.14 | 0.74 | -0.46 | 2.934 | 1.312 | 86.43 | 31.8 |
| 6.6 | 6.82 | 6.82 | 5.96 | 0.29 | -0.53 | 0.18 | 8.12 | 7.07 | 8.37 | 0.31 | 0.67 | -0.48 | 2.894 | 1.357 | 90.76 | 32.0 |
| 6.7 | 5.94 | 6.53 | 5.54 | -0.23 | -0.79 | 0.62 | 7.02 | 6.94 | 6.90 | 0.62 | 0.45 | -0.63 | 2.755 | 1.261 | 85.66 | 30.0 |
| 6.8 | 5.65 | 5.83 | 5.99 | 0.08 | -0.74 | 0.25 | 7.81 | 8.06 | 7.96 | 0.31 | 0.37 | -0.26 | 2.799 | 1.419 | 97.78 | 32.0 |
| 6.9 | 5.59 | 5.72 | 5.67 | -0.08 | -0.74 | 0.30 | 7.89 | 7.89 | 8.84 | 0.64 | 0.05 | -0.51 | 2.796 | 1.468 | 102.70 | 32.5 |
| 7.0 | 4.49 | 5.10 | 4.82 | -0.10 | -0.34 | 0.82 | 8.65 | 7.65 | 9.11 | 0.63 | 0.04 | -0.75 | 2.696 | 1.571 | 111.43 | 33.2 |
| 7.1 | 4.99 | 5.30 | 4.17 | -0.41 | -0.48 | 0.70 | 7.93 | 7.89 | 8.54 | 0.85 | 0.39 | 0.08 | 2.671 | 1.520 | 109.40 | 32.5 |
| 7.2 | 4.30 | 4.88 | 3.58 | -0.63 | -0.44 | 0.73 | 7.65 | 7.96 | 7.62 | 0.54 | 0.13 | 0.42 | 2.558 | 1.513 | 110.42 | 31.7 |
| 7.3 | 4.49 | 5.23 | 3.84 | -0.77 | -0.83 | 0.60 | 9.44 | 8.71 | 8.86 | -0.10 | 0.24 | 0.52 | 2.702 | 1.667 | 123.33 | 34.6 |
| 7.4 | 3.90 | 5.51 | 3.76 | -0.13 | -0.93 | -0.03 | 7.63 | 8.06 | 7.28 | 0.19 | -0.40 | 0.23 | 2.571 | 1.489 | 111.70 | 31.5 |
| 7.5 | 2.13 | 3.11 | 2.57 | -0.11 | -0.50 | 0.30 | 8.77 | 9.43 | 8.22 | 0.26 | -0.39 | 0.21 | 2.427 | 1.814 | 137.88 | 35.5 |
| 7.6 | 3.22 | 3.65 | 3.16 | -0.28 | -0.25 | 0.07 | 8.63 | 9.71 | 8.78 | 0.47 | -0.04 | 0.39 | 2.547 | 1.774 | 136.68 | 35.2 |
| 7.7 | 3.19 | 3.15 | 3.12 | -0.72 | -0.37 | -0.35 | 8.03 | 8.25 | 7.40 | 0.49 | -0.10 | 0.46 | 2.414 | 1.634 | 127.54 | 32.7 |
| 7.8 | 1.93 | 2.61 | 2.80 | -0.65 | -0.43 | -0.24 | 7.67 | 8.34 | 7.64 | 0.20 | -0.54 | -0.16 | 2.314 | 1.704 | 134.71 | 33.4 |
| 7.9 | 2.25 | 2.26 | 2.60 | -0.69 | -0.14 | -0.13 | 7.07 | 9.10 | 7.57 | 0.21 | -0.05 | -0.14 | 2.306 | 1.716 | 137.40 | 33.5 |
| 8.0 | 2.49 | 1.83 | 2.85 | -0.86 | -0.11 | 0.20 | 7.93 | 8.76 | 8.19 | -0.16 | -0.31 | -0.38 | 2.347 | 1.766 | 143.19 | 34.6 |
| 8.1 | 2.87 | 2.41 | 3.12 | -0.38 | -0.24 | 0.30 | 7.29 | 7.89 | 7.87 | -0.30 | -0.26 | 0.12 | 2.343 | 1.640 | 134.62 | 32.4 |
| 8.2 | 2.60 | 2.28 | 2.48 | -0.29 | -0.43 | 0.21 | 6.79 | 7.79 | 7.48 | -0.07 | -0.18 | 0.43 | 2.259 | 1.628 | 135.28 | 31.9 |
| 8.3 | 1.90 | 0.88 | 2.17 | -0.56 | -0.14 | -0.41 | 7.46 | 8.19 | 7.78 | -0.01 | -0.57 | 0.06 | 2.195 | 1.780 | 149.71 | 34.5 |
| 8.4 | 2.47 | 0.93 | 1.39 | -0.53 | 0.21 | 0.28 | 8.21 | 8.53 | 9.00 | -0.27 | -0.80 | 0.02 | 2.272 | 1.888 | 160.71 | 36.4 |
| 8.5 | 1.85 | 1.07 | 1.77 | -0.31 | 0.38 | 0.07 | 7.28 | 7.86 | 7.63 | -0.46 | 0.04 | 0.07 | 2.158 | 1.758 | 151.45 | 34.0 |
| 8.6 | 1.52 | 0.77 | 1.08 | -0.08 | 0.22 | -0.18 | 8.46 | 7.87 | 7.76 | -0.12 | -0.05 | 0.00 | 2.149 | 1.869 | 162.93 | 35.9 |
| 8.7 | 1.10 | 0.89 | 1.69 | -0.37 | 0.08 | 0.20 | 8.40 | 7.51 | 8.24 | -0.22 | -0.18 | -0.06 | 2.164 | 1.860 | 164.00 | 35.8 |
| 8.8 | 0.82 | 0.43 | 1.10 | -0.17 | 0.19 | 0.02 | 7.46 | 7.35 | 7.54 | -0.07 | 0.06 | 0.16 | 2.034 | 1.832 | 163.37 | 35.3 |
| 8.9 | 0.09 | 0.28 | 0.70 | -0.13 | 0.24 | -0.06 | 7.62 | 7.29 | 8.14 | 0.05 | 0.29 | 0.05 | 2.006 | 1.915 | 172.73 | 36.9 |
| 9.0 | -0.08 | 0.07 | 0.12 | -0.57 | 0.14 | -0.06 | 7.24 | 7.19 | 7.65 | -0.05 | 0.04 | 0.38 | 1.923 | 1.914 | 174.60 | 37.1 |
| 9.1 | 0.56 | 0.23 | 0.54 | -0.39 | 0.12 | -0.45 | 7.36 | 6.64 | 7.79 | -0.27 | 0.03 | -0.08 | 1.965 | 1.848 | 170.47 | 35.7 |
| 9.2 | -0.18 | 0.01 | -0.33 | -0.37 | 0.05 | -0.15 | 7.08 | 7.09 | 7.74 | -0.35 | 0.33 | -0.29 | 1.890 | 1.933 | 180.24 | 37.5 |
| 9.3 | -0.47 | -0.25 | -0.61 | -0.25 | 0.03 | -0.02 | 6.69 | 6.92 | 7.19 | -0.48 | 0.19 | -0.20 | 1.803 | 1.922 | 181.19 | 37.6 |
| 9.4 | -0.40 | -0.59 | -1.03 | -0.14 | -0.09 | 0.06 | 6.38 | 6.54 | 7.25 | -0.20 | 0.31 | -0.19 | 1.745 | 1.928 | 183.68 | 37.9 |
| 9.5 | -0.29 | -0.65 | -0.62 | -0.26 | -0.06 | -0.02 | 6.32 | 6.33 | 6.61 | -0.46 | 0.15 | -0.23 | 1.721 | 1.866 | 179.67 | 36.8 |
| 9.6 | -0.66 | -0.73 | -0.87 | -0.04 | -0.13 | 0.06 | 6.23 | 6.30 | 6.36 | -0.40 | 0.24 | -0.12 | 1.672 | 1.883 | 183.25 | 37.4 |
| 9.7 | -0.89 | -0.75 | -0.95 | -0.10 | -0.06 | 0.20 | 5.56 | 6.25 | 6.22 | -0.35 | 0.36 | -0.19 | 1.614 | 1.861 | 183.00 | 37.3 |
| 9.8 | -0.52 | -0.85 | -1.26 | -0.02 | -0.31 | 0.13 | 5.70 | 5.90 | 5.99 | -0.31 | 0.10 | -0.10 | 1.589 | 1.844 | 183.21 | 37.1 |
| 9.9 | -0.78 | -0.95 | -1.15 | 0.04 | -0.15 | 0.05 | 5.42 | 5.60 | 5.91 | -0.22 | 0.02 | 0.01 | 1.543 | 1.828 | 183.39 | 37.0 |
| 10.0 | -0.26 | -0.74 | -1.07 | 0.01 | -0.30 | 0.02 | 5.27 | 5.15 | 5.42 | -0.20 | 0.11 | -0.07 | 1.523 | 1.735 | 175.81 | 35.0 |
| 10.1 | -0.73 | -1.01 | -1.37 | -0.06 | -0.16 | 0.07 | 4.87 | 5.11 | 5.17 | -0.32 | 0.06 | -0.16 | 1.435 | 1.760 | 180.13 | 36.4 |
| 10.2 | -0.67 | -0.59 | -1.06 | 0.09 | 0.00 | 0.25 | 5.24 | 4.94 | 5.12 | -0.15 | 0.08 | -0.22 | 1.481 | 1.723 | 178.08 | 35.0 |
| 10.3 | -0.41 | -0.39 | -0.86 | -0.06 | -0.19 | 0.35 | 4.77 | 5.20 | 4.90 | -0.10 | 0.25 | -0.05 | 1.488 | 1.664 | 173.74 | 33.6 |
| 10.4 | -0.17 | -0.52 | -0.85 | -0.29 | -0.13 | 0.28 | 4.83 | 5.14 | 5.05 | -0.35 | 0.13 | 0.04 | 1.504 | 1.665 | 175.52 | 33.6 |
| 10.5 | -0.08 | -0.26 | -0.98 | 0.16 | -0.27 | 0.19 | 5.00 | 4.93 | 4.61 | -0.27 | 0.08 | 0.16 | 1.488 | 1.629 | 173.32 | 32.9 |
| 10.6 | -0.40 | -0.76 | -0.86 | -0.04 | -0.24 | 0.19 | 5.01 | 5.21 | 4.62 | -0.20 | 0.16 | 0.07 | 1.469 | 1.683 | 180.78 | 34.2 |
| 10.7 | -0.53 | -1.00 | -0.99 | -0.03 | -0.13 | 0.09 | 5.23 | 5.08 | 4.76 | -0.35 | 0.06 | 0.07 | 1.458 | 1.722 | 186.76 | 35.3 |
| 10.8 | -0.55 | -0.49 | -0.90 | 0.19 | -0.28 | 0.16 | 5.00 | 5.13 | 4.59 | -0.33 | 0.10 | 0.07 | 1.466 | 1.673 | 183.14 | 34.0 |
| 10.9 | -0.81 | -1.27 | -1.03 | 0.21 | -0.26 | 0.21 | 4.74 | 5.05 | 4.44 | -0.19 | 0.09 | 0.01 | 1.381 | 1.716 | 189.55 | 35.8 |
| 11.0 | -0.73 | -0.73 | -0.68 | 0.09 | -0.25 | 0.20 | 5.03 | 5.04 | 4.64 | -0.05 | -0.03 | 0.01 | 1.456 | 1.684 | 187.72 | 34.3 |
| 11.1 | -0.87 | -1.26 | -1.07 | 0.06 | -0.38 | 0.20 | 4.43 | 4.54 | 4.26 | -0.07 | -0.03 | 0.21 | 1.317 | 1.673 | 188.23 | 35.6 |
| 11.2 | -0.88 | -1.24 | -0.95 | 0.04 | -0.23 | 0.18 | 4.17 | 4.35 | 4.14 | -0.09 | -0.04 | 0.25 | 1.288 | 1.638 | 185.89 | 35.0 |
| 11.3 | -0.96 | -1.26 | -1.32 | -0.03 | -0.20 | 0.07 | 4.61 | 4.59 | 4.34 | -0.15 | -0.01 | 0.21 | 1.320 | 1.710 | 195.82 | 36.5 |
| 11.4 | -0.82 | -1.15 | -0.90 | 0.10 | -0.22 | 0.15 | 4.43 | 4.39 | 4.20 | -0.20 | -0.09 | 0.09 | 1.320 | 1.643 | 189.85 | 34.7 |
| 11.5 | -0.90 | -1.28 | -0.98 | 0.02 | -0.24 | 0.05 | 4.19 | 4.28 | 3.97 | -0.22 | -0.06 | 0.26 | 1.270 | 1.633 | 190.29 | 35.0 |
| 11.6 | -1.00 | -1.40 | -1.04 | 0.25 | -0.30 | 0.13 | 4.00 | 4.13 | 3.78 | -0.12 | -0.18 | 0.17 | 1.222 | 1.625 | 191.02 | 35.6 |
| 11.7 | -0.75 | -1.31 | -0.83 | 0.14 | -0.14 | 0.04 | 3.87 | 3.83 | 3.65 | -0.10 | -0.13 | 0.21 | 1.212 | 1.561 | 185.08 | 33.9 |
| 11.8 | -0.92 | -1.44 | -0.98 | 0.11 | -0.16 | -0.07 | 4.06 | 3.81 | 3.87 | -0.04 | -0.11 | 0.24 | 1.215 | 1.610 | 192.50 | 35.2 |
| 11.9 | -0.69 | -1.07 | -0.84 | 0.10 | -0.22 | -0.08 | 4.18 | 3.97 | 3.90 | -0.12 | -0.11 | 0.11 | 1.273 | 1.578 | 190.27 | 33.5 |
| 12.0 | -1.20 | -1.39 | -1.00 | 0.10 | -0.10 | 0.04 | 3.90 | 3.71 | 3.70 | 0.02 | -0.25 | 0.14 | 1.174 | 1.604 | 195.13 | 35.7 |
| 12.1 | -1.08 | -1.30 | -0.94 | 0.11 | -0.09 | -0.05 | 3.69 | 3.64 | 3.68 | 0.01 | -0.09 | 0.11 | 1.167 | 1.572 | 192.84 | 34.9 |
| 12.2 | -1.08 | -1.44 | -1.12 | 0.05 | -0.11 | 0.06 | 3.53 | 3.31 | 3.45 | -0.04 | -0.08 | 0.10 | 1.101 | 1.557 | 192.56 | 35.7 |
| 12.3 | -0.96 | -1.23 | -1.01 | 0.06 | -0.10 | 0.08 | 3.74 | 3.69 | 3.75 | -0.02 | -0.21 | 0.19 | 1.185 | 1.572 | 196.01 | 34.7 |
| 12.5 | -1.15 | -1.62 | -1.07 | 0.06 | 0.00 | 0.00 | 3.43 | 3.41 | 3.53 | -0.04 | -0.10 | 0.19 | 1.098 | 1.575 | 199.58 | 36.2 |
| 13.0 | -1.05 | -1.47 | -1.26 | 0.06 | -0.04 | -0.22 | 3.26 | 2.73 | 3.05 | -0.06 | -0.09 | 0.13 | 1.001 | 1.504 | 198.20 | 36.2 |
| 13.5 | -1.04 | -1.26 | -1.32 | 0.00 | -0.13 | -0.10 | 3.08 | 2.48 | 2.89 | -0.09 | -0.06 | 0.13 | 0.964 | 1.461 | 199.94 | 35.8 |
| 14.0 | -1.11 | -1.08 | -1.38 | 0.23 | 0.02 | -0.16 | 2.60 | 2.24 | 2.42 | -0.04 | -0.24 | -0.03 | 0.868 | 1.394 | 197.75 | 36.1 |
| 14.5 | -1.14 | -0.89 | -1.01 | 0.09 | 0.00 | -0.06 | 2.34 | 2.02 | 2.13 | 0.02 | -0.04 | -0.07 | 0.828 | 1.305 | 191.78 | 34.3 |
| 15.0 | -1.10 | -0.82 | -0.94 | 0.09 | 0.04 | -0.07 | 2.17 | 1.87 | 2.07 | 0.02 | -0.11 | 0.02 | 0.804 | 1.265 | 192.36 | 33.7 |
| 15.5 | -1.04 | -0.72 | -0.94 | 0.07 | 0.09 | -0.04 | 1.90 | 1.78 | 1.77 | 0.04 | 0.00 | -0.06 | 0.751 | 1.211 | 190.17 | 33.7 |
| 16.0 | -1.04 | -0.65 | -0.89 | 0.02 | 0.04 | -0.01 | 1.74 | 1.77 | 1.66 | 0.01 | -0.01 | -0.08 | 0.731 | 1.181 | 191.60 | 33.5 |
| 16.5 | -0.97 | -0.71 | -0.96 | 0.01 | 0.00 | 0.01 | 1.48 | 1.58 | 1.48 | 0.01 | 0.03 | -0.01 | 0.659 | 1.147 | 191.80 | 35.3 |
| 17.0 | -0.84 | -0.70 | -0.77 | 0.05 | 0.00 | -0.06 | 1.31 | 1.51 | 1.29 | 0.02 | 0.03 | -0.06 | 0.633 | 1.082 | 186.39 | 34.2 |
| 17.5 | -0.66 | -0.63 | -0.66 | 0.02 | -0.05 | 0.03 | 1.16 | 1.26 | 1.16 | 0.05 | 0.00 | -0.03 | 0.596 | 1.002 | 177.73 | 32.9 |
| 18.0 | -0.65 | -0.64 | -0.69 | 0.03 | -0.05 | -0.01 | 1.06 | 1.13 | 1.07 | 0.02 | 0.02 | 0.00 | 0.552 | 0.983 | 179.39 | 34.6 |
| 18.5 | -0.60 | -0.58 | -0.56 | 0.01 | -0.05 | 0.03 | 0.90 | 1.00 | 0.88 | 0.05 | -0.05 | 0.02 | 0.506 | 0.914 | 171.40 | 35.0 |
| 19.0 | -0.48 | -0.48 | -0.46 | 0.02 | 0.01 | -0.02 | 0.85 | 0.92 | 0.83 | 0.03 | -0.06 | 0.02 | 0.508 | 0.855 | 164.67 | 32.5 |
| 19.5 | -0.36 | -0.40 | -0.36 | -0.01 | 0.01 | -0.04 | 0.72 | 0.79 | 0.75 | 0.01 | -0.01 | 0.00 | 0.484 | 0.779 | 153.98 | 31.1 |
| 20.0 | -0.32 | -0.34 | -0.31 | 0.02 | 0.00 | -0.03 | 0.69 | 0.71 | 0.68 | 0.03 | -0.01 | 0.01 | 0.469 | 0.738 | 149.53 | 30.6 |
| 20.5 | -0.19 | -0.26 | -0.20 | 0.01 | -0.01 | -0.01 | 0.61 | 0.65 | 0.59 | 0.00 | 0.00 | -0.02 | 0.467 | 0.661 | 137.30 | 27.8 |
| 21.0 | -0.18 | -0.15 | -0.19 | -0.01 | 0.01 | -0.01 | 0.64 | 0.62 | 0.60 | 0.05 | -0.02 | -0.02 | 0.485 | 0.640 | 136.19 | 25.9 |
| 21.5 | -0.08 | -0.10 | -0.07 | 0.00 | 0.00 | 0.01 | 0.55 | 0.55 | 0.52 | -0.01 | 0.00 | 0.00 | 0.480 | 0.561 | 122.29 | 23.4 |
| 22.0 | -0.03 | -0.08 | -0.04 | 0.00 | -0.02 | -0.01 | 0.49 | 0.50 | 0.49 | 0.01 | -0.02 | 0.00 | 0.472 | 0.525 | 117.09 | 22.8 |
| 22.5 | 0.00 | 0.00 | 0.01 | 0.00 | 0.00 | 0.00 | 0.47 | 0.49 | 0.43 | 0.01 | -0.01 | -0.01 | 0.483 | 0.480 | 109.35 | 20.5 |
| 23.0 | 0.06 | 0.04 | 0.08 | 0.01 | 0.00 | -0.01 | 0.44 | 0.46 | 0.46 | 0.00 | -0.02 | 0.01 | 0.510 | 0.446 | 103.94 | 17.7 |

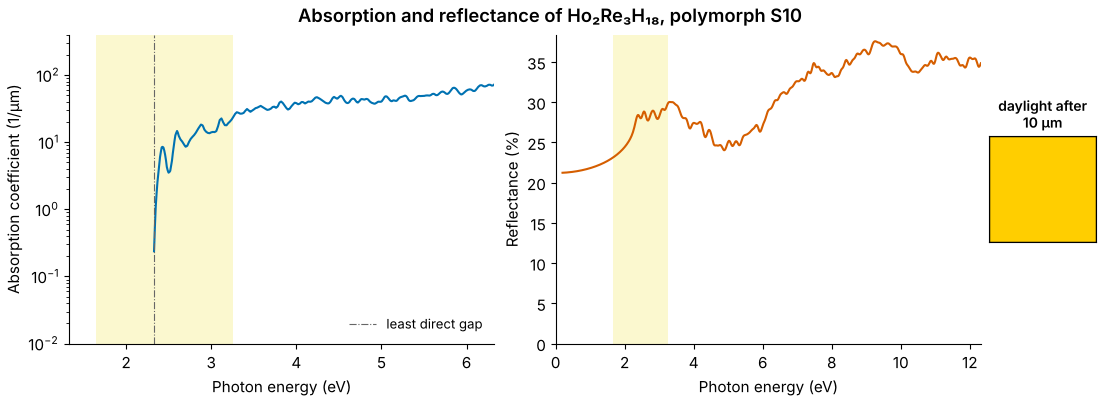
The absorption coefficient of the mean permittivity (left), and the reflectance face on as a mean over polarisations, smoothed by 0.05 eV (middle), moved up by 0.73 eV to HSE06's gap. Yellow marks the visible range. The square is the colour of daylight after 10 µm of the crystal, with no loss to reflection.

Daylight that has passed 10 µm of the crystal has the CIELAB coordinates L* 88, a* 14, b* 145, which is yellow. With no shift it has L* 0, a* 0, b* 0, which is black. Daylight and the eye are the CIE's standards, D65 and the observer of 1931.

These are the most prominent peaks of the mean ε₂ between bands below 12 eV, after smoothing by 0.1 eV. The shares are those of the transitions within 0.25 eV of each, by the shells on which they start and end.

| Energy (eV) | ε₂ | Largest shares |
| --- | --- | --- |
| 4.18 | 5.45 | Re d → Re d 34% and Re d → Ho d 33% |
| 7.48 | 8.69 | Re d → Ho d 23%, Re d → Re d 17% and H s → Ho d 15% |

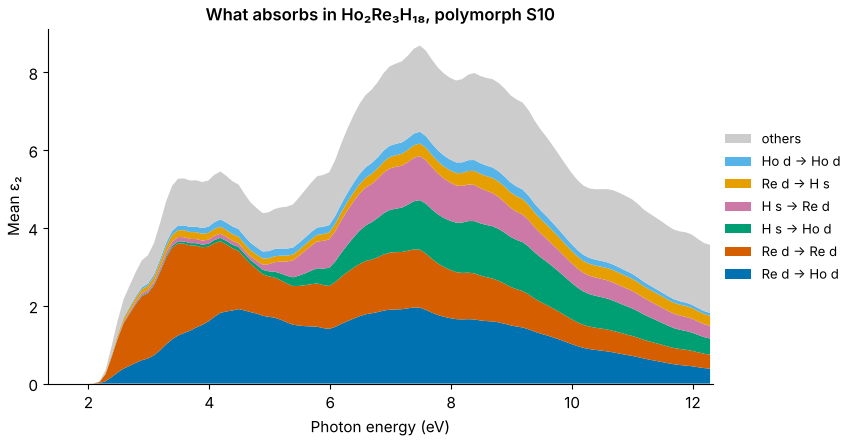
The mean ε₂, moved up by 0.73 eV to HSE06's gap, smoothed by 0.1 eV and split by the shells on which its transitions start and end. The shares are those at the coarser mesh's points, by the states' weights in the atoms' spheres.

#### Energy loss and films

A fast electron loses energy in proportion to −Im(1/ε), which peaks at a plasmon, where ε₁ passes through zero. A peak at which ε₁ stays far from zero comes from transitions between bands, and the main plasmon can lie above the range shown. Local fields, which are left out, move such peaks, and transitions above 30 eV count here only by their static part. The curve is highest near the end of its range, and isn't reliable there, since local fields can damp such a rise strongly and the calculated bands are running out.

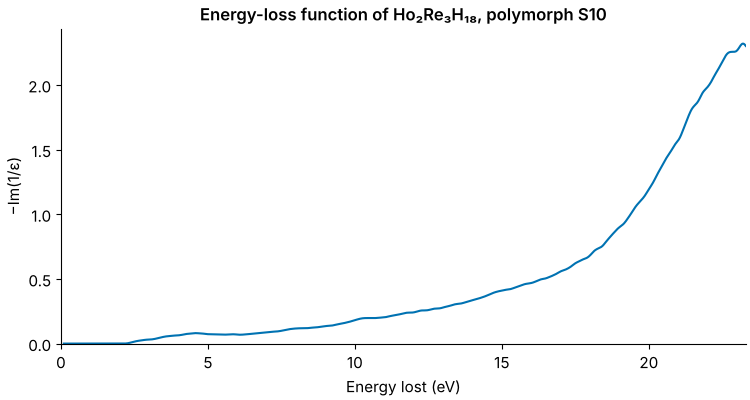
The loss function of the mean permittivity, as fast electrons would see it at small angles, moved up by 0.73 eV to HSE06's gap, smoothed by 0.1 eV.

A free-standing film of thickness d passes the share |(1 − r²) e^(iδ) / (1 − r² e^(2iδ))|² of the light, with r = (√ε − 1)/(√ε + 1) and δ = 2π √ε d/λ. The table gives it in %, for the mean permittivity.

| Wavelength (nm) | 50 nm | 200 nm | 1000 nm |
| --- | --- | --- | --- |
| 193 | 1.3 | 0.0 | 0.0 |
| 248 | 8.5 | 0.0 | 0.0 |
| 355 | 13.4 | 0.1 | 0.0 |
| 405 | 28.0 | 2.6 | 0.0 |
| 486 | 30.3 | 12.1 | 0.0 |
| 589 | 35.9 | 97.2 | 61.0 |
| 656 | 38.4 | 59.5 | 84.2 |
| 1064 | 56.4 | 97.6 | 64.9 |
| 1550 | 72.0 | 52.8 | 41.8 |
| 2500 | 86.6 | 43.0 | 72.6 |

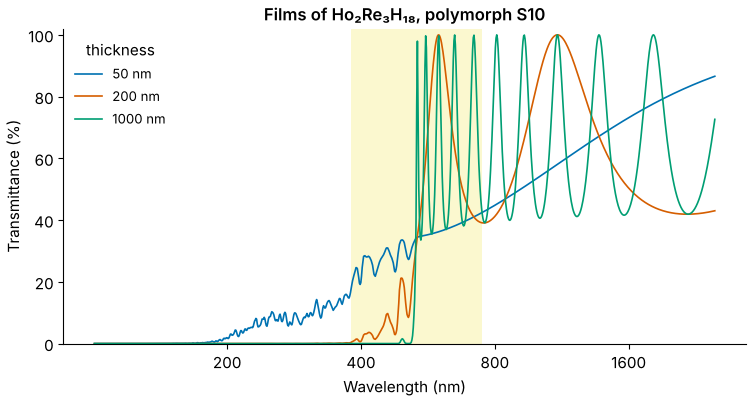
The transmittance of free-standing films of fine grains, with their interference fringes, moved up by 0.73 eV to HSE06's gap. Yellow marks the visible range.

#### Refractive index

Under the gap the principal indices are the roots of the tensor's eigenvalues, and the birefringence is the greatest less the least. The lattice's part, which lowers the index in the infrared, is left out.

| Wavelength (nm) | Least | Middle | Greatest | Mean | Birefringence |
| --- | --- | --- | --- | --- | --- |
| 589 | 2.856 | 3.042 | 3.111 | 3.003 | 0.255 |
| 656 | 2.796 | 2.948 | 3.001 | 2.915 | 0.206 |
| 1064 | 2.685 | 2.798 | 2.829 | 2.771 | 0.144 |
| 1550 | 2.656 | 2.762 | 2.788 | 2.736 | 0.132 |
| 2500 | 2.642 | 2.745 | 2.768 | 2.718 | 0.126 |
| 5000 | 2.635 | 2.736 | 2.759 | 2.710 | 0.124 |

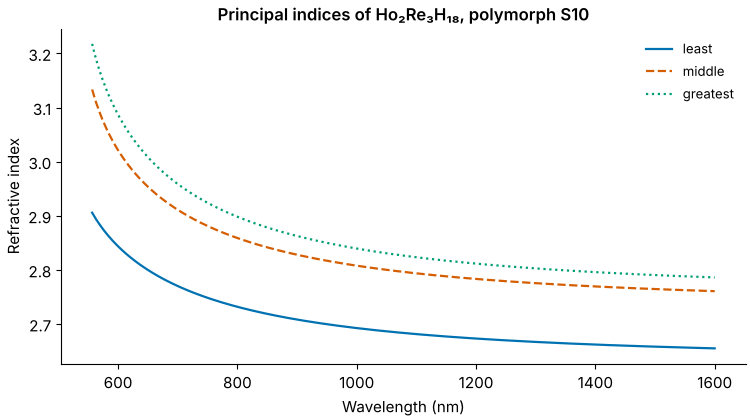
The three principal refractive indices where the crystal doesn't absorb by direct transitions, moved up by 0.73 eV to HSE06's gap. The lattice's part is left out.

Up to 1.75 eV the mean permittivity fits Sellmeier's form n² = 4.7190 + 2.6157 λ²/(λ² − 0.13177), with λ in µm, and misses by 7.4e-04 as a root mean square. From it come the group index, n − λ dn/dλ, and the dispersion of the group velocity, λ³/(2πc²) d²n/dλ². The lattice's part, which turns the dispersion negative in the infrared, is left out.

| Wavelength (nm) | Index | Group index | Dispersion (fs²/mm) |
| --- | --- | --- | --- |
| 1064 | 2.771 | 2.912 | 922 |
| 1550 | 2.736 | 2.795 | 517 |
| 2500 | 2.719 | 2.740 | 288 |

#### Excitons

The gap is indirect, so this is the exciton between the two band edges, and not the one that light makes directly. The band structure's run gave the edges' curvatures along x, y and z, as inverse masses in units of the free electron's: 0.157, 0.882, 0.089 for holes and 0.819, 0.614, 0.430 for electrons. Their means are 0.376 and 0.621, so the reduced mass is μ = 1/(0.376 + 0.621) = 1.003. With the electronic permittivity ε = 7.33, the hydrogen model binds an exciton by 13.606 eV × μ/ε² = 254 meV, at a radius of 0.529 Å × ε/μ = 3.9 Å. That radius is under 8 Å, the least at which the model is trusted here, so the number only says that the exciton is tightly bound.

#### As a solar absorber

A film of thickness d with a mirror behind it absorbs the share 1 − exp(−2αd) of each energy in the standard spectrum AM1.5G (ASTM G173, 1000 W/m²), which gives its short-circuit current J. Its dark current is taken as the emission of a perfect absorber with its gap of 2.1929 eV, without spin–orbit coupling, at 300 K: J₀ = 2πq (kT)³ (x² + 2x + 2) exp(−x)/(h³c²) = 2.92e-31 mA/cm², with q the electron's charge and x the gap over kT. So a weak edge lowers the current, and isn't allowed to raise the open-circuit voltage, V = kT ln(J/J₀ + 1)/q. The efficiency is the greatest power on the diode's curve, J × V × the fill factor, over the sunlight's. All the sunlight above the gap would give 10.7 mA/cm² and 18.7%, which is Shockley and Queisser's limit. Defects, reflection and transport are left out.

| Thickness (nm) | J (mA/cm²) | Share of the light above the gap (%) | V (V) | Fill factor | Efficiency (%) |
| --- | --- | --- | --- | --- | --- |
| 50 | 5.30 | 49 | 1.861 | 0.928 | 9.1 |
| 100 | 6.84 | 64 | 1.867 | 0.928 | 11.8 |
| 200 | 7.78 | 72 | 1.871 | 0.928 | 13.5 |
| 500 | 8.27 | 77 | 1.872 | 0.928 | 14.4 |
| 1000 | 8.41 | 78 | 1.873 | 0.928 | 14.6 |
| 2000 | 8.48 | 79 | 1.873 | 0.928 | 14.7 |
| 5000 | 8.52 | 79 | 1.873 | 0.928 | 14.8 |

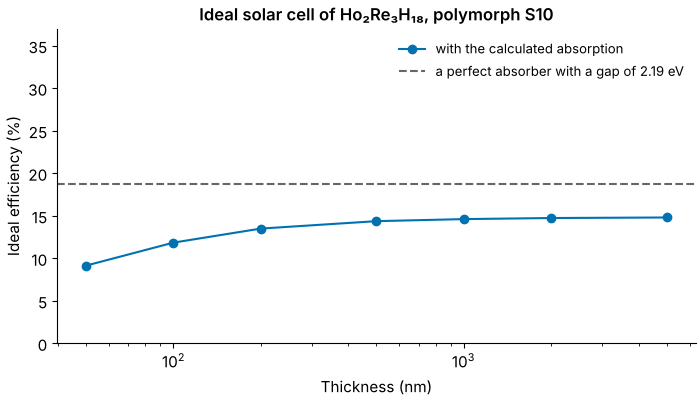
An ideal solar cell's efficiency against the film's thickness, with two passes of the light and a perfect absorber's dark current.

#### Error bars

Each value was found again from the coarser mesh's spectrum, and with the gap raised by its own error bar. Its error bar is the root of the sum of the two changes' squares. That covers the sampling of the Brillouin zone alone. The last column has each value with r²SCAN+rVV10's own gap, and so shows how much it hangs on the functional. Neither covers excitons, local fields or the lattice's motion.

|  | Finer mesh | Coarser mesh | Gap raised by its error bar | ± | With no shift |
| --- | --- | --- | --- | --- | --- |
| Mean electronic permittivity after the shift | 7.334 | 7.334 | 7.332 | 0.002 | 8.267 |
| Least principal permittivity | 6.933 | 6.938 | 6.932 | 0.005 | 7.740 |
| Greatest principal permittivity | 7.595 | 7.593 | 7.593 | 0.003 | 8.628 |
| Mean index at 589 nm | 3.0033 | 2.9973 | 3.0023 | 0.0060 | – |
| Birefringence at 589 nm without local fields | 0.2550 | 0.2516 | 0.2545 | 0.0035 | – |
| Energy at which absorption first reaches 1 per µm (eV) | 2.346 | 2.374 | 2.348 | 0.028 | 1.622 |
| Absorption 0.5 eV above the least direct gap (1/µm) | 14.49 | 15.10 | 14.50 | 0.61 | 10.60 |
| Absorption 1 eV above the least direct gap (1/µm) | 27.14 | 22.78 | 27.14 | 4.36 | 20.68 |
| Ideal solar efficiency of a 500 nm film (%) | 14.37 | 13.70 | 14.33 | 0.67 | 26.39 |
| Ideal solar efficiency of a 2 µm film (%) | 14.74 | 14.05 | 14.70 | 0.69 | 27.12 |
| Solar limit of a perfect absorber with the same gap (%) | 18.73 | 18.73 | 18.70 | 0.03 | 32.61 |
| Reflectance at 589 nm (%) | 25.02 | 24.95 | 25.01 | 0.07 | 30.03 |

The error bar of HSE06's gaps is the 0.0015 eV between its two meshes, and covers the mesh alone.

#### Limits

The least gap is 0.13 eV under the least direct one, and absorption between the two, which needs a phonon, is left out.

HSE06's own direct gap is as low as 2.29 eV at its few points, so the single shift's 2.33 eV is too high.

The shift rests on HSE06. Another hybrid can give another gap, which the error bars don't cover.

The exciton's radius is too small for the hydrogen model, so its binding is only a rough size.

Local fields differ between the axes, so they can change the birefringence by far more than its error bar here. A self-consistent response to a field includes them, and this spectrum doesn't.



Further known sources of error: the limited number of empty bands.

## Carrier masses of Ho2Re3H18 (S10)

The bands are VASP's, in r²SCAN, with a Hubbard U where the polymorph has one.

The values are those of state S10, which stands for the polymorph.

### The bands

The cell, in Å, is the one relaxed in r²SCAN+rVV10, with 46 atoms. Tensors below are in its Cartesian frame, directions in square brackets are the nearest short multiples of its vectors, within 8°, and k-points are fractions of its reciprocal vectors.

```
    4.6835    -0.0004    -0.0009
   -2.2099     8.3260    -0.0018
   -0.2873    -2.6631     8.8379
```

The density was found in r²SCAN without spin–orbit coupling, in VASP, with plane waves to 500 eV on a 6×4×3 mesh. rVV10, which serves the forces, is left out. The density didn't settle in the first tries, of 9 and 55 steps, which the time below includes. The energy was then minimised directly in 19 steps, and the iterations shown are a restart from those orbitals.

VASP printed these iterations, with the energy, its change and the residuals:

```
       N       E                     dE             d eps       ncg     rms          rms(c)
DAV:   1    -0.589499997878E+03   -0.58950E+03   -0.25382E-04  9912   0.579E-02    0.128E+00
DAV:   2    -0.589499997500E+03    0.37777E-06   -0.13561E-05  8499   0.274E-02    0.123E+00
DAV:   3    -0.589499955309E+03    0.42191E-04   -0.20740E-05  7518   0.331E-02    0.698E-02
DAV:   4    -0.589499955396E+03   -0.86613E-07   -0.87094E-06  7410   0.286E-02    0.791E-02
DAV:   5    -0.589499942675E+03    0.12721E-04   -0.84007E-06  6816   0.208E-02
   1 F= -.58949994E+03 E0= -.58949994E+03  d E =-.111323E-42
```

Transport needs the bands' slopes within a few kT of each edge, which a uniform mesh smooths over where a valley is narrow. So the levels were found on a 10×6×6 mesh, and its spacing was then halved, up to three times, wherever a band bends sharply near an edge. That gave 198 distinct k-points, 184 of them on the uniform mesh. 7 valence and 7 conduction bands come within 1.2 eV of the edges, and BoltzTraP2 fitted each by a Fourier series that reaches 98 Å in real space. The density, the levels and the fit took 1777 s on 60 CPUs (Intel Xeon).

These are the levels in eV that VASP returned at the 160 k-points that come nearest to either edge, with the nearest first. V1 is the highest valence level and C1 the lowest conduction level.

| k | V3 | V2 | V1 | C1 | C2 | C3 |
| --- | --- | --- | --- | --- | --- | --- |
| (0, 0.5, 0) | 3.5964 | 3.8412 | 4.1083 | 5.7416 | 5.8381 | 6.1638 |
| (0.15, −0.25, −0.25) | 3.5351 | 3.7911 | 3.9853 | 5.5804 | 5.9301 | 6.1367 |
| (0, 0.5, 0.167) | 3.6010 | 3.8594 | 4.0995 | 5.7722 | 5.8217 | 6.1149 |
| (0.1, 0.5, −0.167) | 3.5908 | 3.8449 | 4.0991 | 5.7224 | 5.8065 | 6.0989 |
| (0.2, −0.25, −0.25) | 3.5219 | 3.7312 | 3.9707 | 5.5878 | 5.9608 | 6.1503 |
| (0.1, 0.5, 0) | 3.5861 | 3.8418 | 4.0927 | 5.7126 | 5.8118 | 6.1846 |
| (0.2, −0.167, −0.333) | 3.5543 | 3.6887 | 3.9538 | 5.5903 | 5.9977 | 6.1618 |
| (0.2, −0.333, −0.25) | 3.5148 | 3.7630 | 4.0001 | 5.5917 | 5.9275 | 6.1406 |
| (0.15, −0.25, −0.167) | 3.5370 | 3.7915 | 3.9853 | 5.5953 | 5.9138 | 6.1653 |
| (0.2, −0.333, −0.333) | 3.5109 | 3.7676 | 3.9920 | 5.5957 | 5.9513 | 6.1137 |
| (0.2, −0.167, 0.5) | 3.5637 | 3.7052 | 3.9196 | 5.5981 | 6.0650 | 6.1828 |
| (0.1, −0.167, −0.333) | 3.5762 | 3.7994 | 3.9573 | 5.5982 | 5.9683 | 6.1293 |
| (0.15, −0.333, −0.167) | 3.5361 | 3.8137 | 4.0221 | 5.6021 | 5.8744 | 6.1584 |
| (0, 0.5, 0.333) | 3.6097 | 3.8854 | 4.0805 | 5.7587 | 5.8711 | 6.0401 |
| (0.2, −0.333, −0.167) | 3.5183 | 3.7640 | 3.9996 | 5.6023 | 5.9080 | 6.1778 |
| (0.1, 0.5, −0.333) | 3.5937 | 3.8695 | 4.0803 | 5.7256 | 5.8722 | 6.0194 |
| (0.1, 0.333, 0) | 3.5726 | 3.8650 | 4.0789 | 5.7186 | 5.9128 | 6.1644 |
| (0.1, −0.167, 0.5) | 3.5858 | 3.8015 | 3.9274 | 5.6065 | 6.0288 | 6.1285 |
| (0.2, −0.25, −0.167) | 3.5260 | 3.7332 | 3.9684 | 5.6082 | 5.9422 | 6.1744 |
| (0.1, 0.333, 0.167) | 3.5774 | 3.8642 | 4.0744 | 5.7288 | 5.9181 | 6.1575 |
| (0, 0.5, 0.5) | 3.6130 | 3.8897 | 4.0723 | 5.7331 | 5.9180 | 6.0094 |
| (0.1, 0.333, −0.167) | 3.5729 | 3.8893 | 4.0714 | 5.7226 | 5.9237 | 6.0929 |
| (0, 0.333, 0.167) | 3.5728 | 3.8599 | 4.0698 | 5.7280 | 5.8818 | 6.1181 |
| (0.1, 0.5, 0.167) | 3.5866 | 3.8678 | 4.0673 | 5.7301 | 5.8355 | 6.1942 |
| (0, 0.333, 0.333) | 3.5852 | 3.8662 | 4.0670 | 5.7256 | 5.9064 | 6.0392 |
| (0.1, 0.333, 0.333) | 3.5837 | 3.8781 | 4.0649 | 5.7377 | 5.9183 | 6.1037 |
| (0.2, −0.417, −0.167) | 3.5309 | 3.7807 | 4.0355 | 5.6187 | 5.8757 | 6.1611 |
| (0.15, −0.333, −0.083) | 3.5349 | 3.8195 | 4.0144 | 5.6201 | 5.8651 | 6.2104 |
| (0.2, 0.333, 0) | 3.5398 | 3.8305 | 4.0617 | 5.7244 | 5.8900 | 6.1845 |
| (0, 0.333, 0) | 3.5598 | 3.8759 | 4.0608 | 5.7193 | 5.9045 | 6.1681 |
| (0.2, 0.5, −0.167) | 3.5459 | 3.7957 | 4.0600 | 5.6566 | 5.8533 | 6.1376 |
| (0.1, −0.167, −0.167) | 3.5757 | 3.7908 | 3.9760 | 5.6240 | 5.9390 | 6.1495 |
| (0.25, −0.333, −0.25) | 3.4917 | 3.6991 | 3.9732 | 5.6240 | 5.9600 | 6.1552 |
| (0.1, 0.333, 0.5) | 3.5824 | 3.8905 | 4.0584 | 5.7276 | 5.9262 | 6.0592 |
| (0.1, 0.333, −0.333) | 3.5762 | 3.9040 | 4.0584 | 5.7251 | 5.9366 | 6.0486 |
| (0.2, 0.333, −0.167) | 3.5474 | 3.8318 | 4.0558 | 5.7355 | 5.8848 | 6.1154 |
| (0, 0.333, 0.5) | 3.5831 | 3.8799 | 4.0550 | 5.7120 | 5.9503 | 5.9892 |
| (0.2, −0.333, −0.083) | 3.5197 | 3.7710 | 3.9914 | 5.6280 | 5.8930 | 6.2237 |
| (0.1, 0.5, 0.5) | 3.5949 | 3.8812 | 4.0547 | 5.7271 | 5.9003 | 6.0442 |
| (0.2, −0.167, −0.167) | 3.5635 | 3.6880 | 3.9534 | 5.6310 | 5.9699 | 6.1585 |
| (0.1, 0, 0.5) | 3.6248 | 3.7607 | 3.9351 | 5.6313 | 6.0371 | 6.1881 |
| (0.2, 0.5, 0) | 3.5426 | 3.8088 | 4.0494 | 5.6740 | 5.8465 | 6.2274 |
| (0.1, 0, −0.333) | 3.6138 | 3.7535 | 3.9755 | 5.6335 | 5.9770 | 6.1319 |
| (0.2, −0.417, −0.083) | 3.5311 | 3.7864 | 4.0299 | 5.6335 | 5.8639 | 6.2086 |
| (0.2, −0.333, 0.5) | 3.5103 | 3.7869 | 3.9568 | 5.6349 | 5.9942 | 6.1042 |
| (0.2, 0.333, 0.167) | 3.5342 | 3.8514 | 4.0476 | 5.7325 | 5.9214 | 6.2138 |
| (0.1, 0.5, 0.333) | 3.5927 | 3.8850 | 4.0471 | 5.7377 | 5.8693 | 6.1257 |
| (0, 0.333, −0.167) | 3.5577 | 3.9063 | 4.0439 | 5.7255 | 5.9196 | 6.1247 |
| (0.1, −0.333, −0.333) | 3.5542 | 3.8485 | 4.0353 | 5.6399 | 5.9010 | 6.0598 |
| (0.1, −0.333, −0.167) | 3.5495 | 3.8447 | 4.0407 | 5.6411 | 5.8523 | 6.1390 |
| (0, 0.333, −0.333) | 3.5687 | 3.9046 | 4.0411 | 5.7196 | 5.9352 | 6.0407 |
| (0.2, 0.5, −0.333) | 3.5423 | 3.8110 | 4.0410 | 5.6871 | 5.8844 | 6.0697 |
| (0.25, −0.333, −0.167) | 3.4954 | 3.7022 | 3.9718 | 5.6423 | 5.9408 | 6.1886 |
| (0.1, −0.167, 0.333) | 3.5822 | 3.7893 | 3.9313 | 5.6437 | 6.0375 | 6.1381 |
| (0.25, −0.417, −0.167) | 3.5008 | 3.7241 | 4.0052 | 5.6448 | 5.9080 | 6.1877 |
| (0.2, 0, 0.5) | 3.5229 | 3.7622 | 3.9468 | 5.6452 | 6.0500 | 6.2408 |
| (0.2, −0.167, 0.333) | 3.5767 | 3.7212 | 3.8842 | 5.6457 | 6.0693 | 6.2279 |
| (0.2, 0.333, −0.333) | 3.5471 | 3.8499 | 4.0343 | 5.7553 | 5.9013 | 6.0794 |
| (0.2, 0, −0.333) | 3.5257 | 3.7573 | 3.9615 | 5.6519 | 5.9818 | 6.1796 |
| (0, 0, 0.5) | 3.6737 | 3.7617 | 3.9074 | 5.6542 | 6.0527 | 6.1307 |
| (0.2, 0.333, 0.333) | 3.5387 | 3.8679 | 4.0261 | 5.7581 | 5.9273 | 6.1948 |
| (0.1, −0.333, 0.5) | 3.5548 | 3.8563 | 4.0105 | 5.6570 | 5.9627 | 6.0331 |
| (0.1, 0, 0.333) | 3.6302 | 3.7763 | 3.9076 | 5.6573 | 6.0756 | 6.2445 |
| (0.1, −0.333, 0) | 3.5405 | 3.8618 | 4.0216 | 5.6675 | 5.8557 | 6.2495 |
| (0.2, 0.333, 0.5) | 3.5446 | 3.8631 | 4.0194 | 5.7737 | 5.8998 | 6.1378 |
| (0.2, −0.333, 0) | 3.5185 | 3.7819 | 3.9773 | 5.6637 | 5.8855 | 6.2728 |
| (0, 0, 0.333) | 3.6750 | 3.7388 | 3.9390 | 5.6641 | 6.0445 | 6.1155 |
| (0.2, 0.5, 0.167) | 3.5392 | 3.8383 | 4.0171 | 5.7267 | 5.8602 | 6.2855 |
| (0.3, −0.333, −0.333) | 3.4641 | 3.6322 | 3.9403 | 5.6671 | 5.9725 | 6.1637 |
| (0.3, −0.167, 0.5) | 3.4754 | 3.6393 | 3.8884 | 5.6680 | 6.0356 | 6.2214 |
| (0.1, 0, −0.167) | 3.6114 | 3.7600 | 3.9874 | 5.6684 | 5.9916 | 6.1001 |
| (0.25, −0.417, −0.083) | 3.5019 | 3.7326 | 3.9998 | 5.6687 | 5.8929 | 6.2284 |
| (0, 0.167, 0.5) | 3.5833 | 3.8465 | 3.9674 | 5.6699 | 6.0200 | 6.0398 |
| (0.2, 0, 0.333) | 3.5330 | 3.7839 | 3.9115 | 5.6706 | 6.1134 | 6.2635 |
| (0.3, 0.333, 0) | 3.4703 | 3.7301 | 4.0104 | 5.7695 | 5.9001 | 6.2620 |
| (0.1, −0.167, 0) | 3.5715 | 3.7915 | 3.9725 | 5.6736 | 5.9464 | 6.1731 |
| (0, 0.167, 0.333) | 3.5846 | 3.8640 | 3.9531 | 5.6757 | 6.0132 | 6.0961 |
| (0.2, 0.5, 0.5) | 3.5387 | 3.8355 | 4.0067 | 5.7383 | 5.9048 | 6.0752 |
| (0.3, 0.333, −0.167) | 3.4840 | 3.7088 | 4.0059 | 5.7735 | 5.8851 | 6.1842 |
| (0.1, 0.167, 0.5) | 3.5555 | 3.8646 | 4.0055 | 5.6907 | 5.9958 | 6.0759 |
| (0.1, 0.167, −0.333) | 3.5463 | 3.8920 | 4.0044 | 5.6906 | 5.9634 | 6.0778 |
| (0.3, −0.333, 0.5) | 3.4675 | 3.6523 | 3.9169 | 5.6788 | 5.9639 | 6.1995 |
| (0, 0.167, −0.333) | 3.5621 | 3.8590 | 3.9806 | 5.6819 | 5.9941 | 6.0552 |
| (0.1, −0.167, 0.167) | 3.5687 | 3.7908 | 3.9551 | 5.6825 | 5.9945 | 6.1627 |
| (0.1, −0.333, 0.333) | 3.5443 | 3.8723 | 3.9908 | 5.6836 | 5.9504 | 6.0934 |
| (0.3, 0.5, −0.167) | 3.4738 | 3.6769 | 3.9981 | 5.7069 | 5.8912 | 6.2172 |
| (0, 0, 0) | 3.6701 | 3.7141 | 3.9958 | 5.7154 | 6.0349 | 6.1110 |
| (0.2, 0.167, 0.333) | 3.5017 | 3.8514 | 3.9954 | 5.7257 | 6.0850 | 6.1300 |
| (0.2, 0.167, 0.167) | 3.5067 | 3.8465 | 3.9951 | 5.7403 | 6.0477 | 6.1672 |
| (0.3, 0.333, 0.167) | 3.4639 | 3.7604 | 3.9948 | 5.7947 | 5.9258 | 6.2968 |
| (0.3, −0.167, 0.333) | 3.4990 | 3.6637 | 3.8567 | 5.6886 | 6.0390 | 6.2836 |
| (0.1, −0.333, 0.167) | 3.5359 | 3.8837 | 3.9938 | 5.6920 | 5.8979 | 6.2000 |
| (0.2, 0.5, 0.333) | 3.5391 | 3.8510 | 3.9929 | 5.7625 | 5.8857 | 6.1792 |
| (0.2, 0.167, 0.5) | 3.5098 | 3.8523 | 3.9927 | 5.7185 | 5.9965 | 6.1564 |
| (0.2, −0.333, 0.333) | 3.5118 | 3.8049 | 3.9298 | 5.6902 | 5.9772 | 6.1691 |
| (0.2, 0.167, 0) | 3.5167 | 3.8490 | 3.9912 | 5.7502 | 6.0106 | 6.1483 |
| (0.3, −0.167, −0.333) | 3.4706 | 3.6237 | 3.9016 | 5.6932 | 6.0089 | 6.1918 |
| (0.2, 0, −0.167) | 3.5376 | 3.7714 | 3.9464 | 5.6934 | 6.0100 | 6.1200 |
| (0, 0, 0.167) | 3.6727 | 3.7180 | 3.9805 | 5.6936 | 6.0348 | 6.1144 |
| (0, 0.167, 0.167) | 3.5698 | 3.8776 | 3.9574 | 5.6936 | 5.9989 | 6.1585 |
| (0.3, 0.5, 0) | 3.4710 | 3.7031 | 3.9890 | 5.7656 | 5.8723 | 6.2730 |
| (0.1, 0.167, 0.333) | 3.5602 | 3.8661 | 3.9886 | 5.7018 | 6.0559 | 6.1159 |
| (0.2, 0.167, −0.333) | 3.5167 | 3.8587 | 3.9869 | 5.7161 | 5.9759 | 6.1274 |
| (0.2, 0.167, −0.167) | 3.5201 | 3.8595 | 3.9862 | 5.7328 | 6.0178 | 6.0893 |
| (0.3, 0.333, −0.333) | 3.4887 | 3.7146 | 3.9862 | 5.8141 | 5.8768 | 6.1069 |
| (0.3, 0.5, −0.333) | 3.4725 | 3.6773 | 3.9844 | 5.7105 | 5.9005 | 6.1536 |
| (0.1, 0, 0.167) | 3.6259 | 3.7629 | 3.9380 | 5.6990 | 6.0586 | 6.1855 |
| (0.2, −0.167, 0) | 3.5764 | 3.6974 | 3.9273 | 5.6994 | 5.9641 | 6.2014 |
| (0.1, 0.167, −0.167) | 3.5407 | 3.9240 | 3.9816 | 5.7069 | 6.0193 | 6.0692 |
| (0, 0.167, −0.167) | 3.5485 | 3.8825 | 3.9801 | 5.7036 | 6.0023 | 6.0971 |
| (0.2, −0.167, 0.167) | 3.5808 | 3.7115 | 3.8950 | 5.7031 | 6.0084 | 6.2415 |
| (0.3, −0.333, −0.167) | 3.4686 | 3.6358 | 3.9416 | 5.7076 | 5.9568 | 6.1914 |
| (0.1, 0, 0) | 3.6183 | 3.7589 | 3.9729 | 5.7117 | 6.0264 | 6.1161 |
| (0, 0.167, 0) | 3.5536 | 3.8853 | 3.9712 | 5.7104 | 6.0024 | 6.1493 |
| (0.3, 0.333, 0.333) | 3.4759 | 3.7667 | 3.9723 | 5.8226 | 5.9448 | 6.2036 |
| (0.3, 0.167, 0.167) | 3.4482 | 3.7487 | 3.9713 | 5.7748 | 6.0264 | 6.2352 |
| (0.1, 0.167, 0.167) | 3.5537 | 3.8904 | 3.9709 | 5.7170 | 6.0567 | 6.1566 |
| (0.3, 0.167, 0) | 3.4706 | 3.7270 | 3.9701 | 5.7958 | 5.9886 | 6.2148 |
| (0.2, −0.333, 0.167) | 3.5125 | 3.8033 | 3.9432 | 5.7141 | 5.9146 | 6.2669 |
| (0.3, 0.333, 0.5) | 3.4867 | 3.7416 | 3.9685 | 5.8389 | 5.9066 | 6.1025 |
| (0.1, 0.167, 0) | 3.5439 | 3.9216 | 3.9643 | 5.7238 | 6.0339 | 6.1308 |
| (0.3, 0, 0.5) | 3.4407 | 3.7099 | 3.9060 | 5.7185 | 6.0232 | 6.2520 |
| (0.3, 0.5, 0.167) | 3.4703 | 3.7314 | 3.9640 | 5.8446 | 5.8671 | 6.2781 |
| (0.2, 0, 0.167) | 3.5456 | 3.7953 | 3.8949 | 5.7188 | 6.0669 | 6.2324 |
| (0.3, 0, 0.333) | 3.4462 | 3.7177 | 3.9010 | 5.7200 | 6.0633 | 6.2859 |
| (0.4, −0.167, 0.333) | 3.4094 | 3.5773 | 3.8486 | 5.7201 | 5.9815 | 6.2997 |
| (0.3, 0.5, 0.5) | 3.4693 | 3.7039 | 3.9589 | 5.7633 | 5.9049 | 6.1399 |
| (0.3, 0.167, 0.333) | 3.4479 | 3.7634 | 3.9573 | 5.7690 | 6.0443 | 6.2414 |
| (0.3, 0.167, −0.167) | 3.4858 | 3.7212 | 3.9570 | 5.8107 | 5.9675 | 6.1737 |
| (0.4, −0.333, 0.5) | 3.4171 | 3.5173 | 3.8930 | 5.7274 | 5.9054 | 6.2710 |
| (0.4, 0.333, 0) | 3.4002 | 3.6012 | 3.9499 | 5.7950 | 5.9185 | 6.3725 |
| (0.3, −0.333, 0.333) | 3.4787 | 3.6797 | 3.8924 | 5.7343 | 5.9565 | 6.2667 |
| (0.4, 0.333, −0.167) | 3.4157 | 3.5716 | 3.9483 | 5.7873 | 5.8793 | 6.2938 |
| (0.3, 0.5, 0.333) | 3.4718 | 3.7321 | 3.9472 | 5.8211 | 5.9139 | 6.1843 |
| (0.4, 0.5, −0.167) | 3.4145 | 3.5371 | 3.9450 | 5.7932 | 5.8605 | 6.3314 |
| (0.3, 0.167, −0.333) | 3.4826 | 3.7336 | 3.9440 | 5.7927 | 5.9787 | 6.1337 |
| (0.3, 0.167, 0.5) | 3.4688 | 3.7534 | 3.9432 | 5.7752 | 6.0051 | 6.1777 |
| (0.2, 0, 0) | 3.5482 | 3.7860 | 3.9162 | 5.7400 | 6.0301 | 6.1525 |
| (0.4, 0.5, 0) | 3.4069 | 3.5655 | 3.9414 | 5.8218 | 5.9076 | 6.3380 |
| (0.4, −0.167, 0.5) | 3.3928 | 3.5610 | 3.8547 | 5.7417 | 5.9935 | 6.2057 |
| (0.4, 0.333, 0.167) | 3.3991 | 3.6161 | 3.9391 | 5.8076 | 5.9773 | 6.2747 |
| (0.3, 0, −0.333) | 3.4560 | 3.7044 | 3.8986 | 5.7447 | 5.9947 | 6.2125 |
| (0.4, 0.5, −0.333) | 3.4195 | 3.5228 | 3.9372 | 5.7580 | 5.8471 | 6.2816 |
| (0.4, 0.333, −0.333) | 3.4270 | 3.5548 | 3.9366 | 5.8054 | 5.8565 | 6.1971 |
| (0.4, 0, 0.333) | 3.3880 | 3.6278 | 3.8515 | 5.7504 | 6.0088 | 6.2750 |
| (0.4, −0.333, 0.333) | 3.4323 | 3.5376 | 3.8846 | 5.7504 | 5.8876 | 6.3302 |
| (0.4, 0.5, 0.167) | 3.4122 | 3.5768 | 3.9309 | 5.8203 | 5.9410 | 6.2875 |
| (0.3, −0.167, 0.167) | 3.5199 | 3.6711 | 3.8388 | 5.7541 | 6.0084 | 6.2907 |
| (0.3, −0.167, −0.167) | 3.4872 | 3.6300 | 3.8862 | 5.7547 | 6.0009 | 6.1802 |
| (0.4, 0, 0.167) | 3.4060 | 3.6254 | 3.8556 | 5.7558 | 6.0148 | 6.3832 |
| (0.5, 0.333, −0.333) | 3.3961 | 3.4844 | 3.9000 | 5.7559 | 5.8689 | 6.2890 |
| (0.4, 0.333, 0.333) | 3.4200 | 3.5972 | 3.9268 | 5.8212 | 5.9822 | 6.1406 |
| (0.3, 0, 0.167) | 3.4733 | 3.7156 | 3.8890 | 5.7563 | 6.0436 | 6.2637 |
| (0.4, 0.333, 0.5) | 3.4302 | 3.5650 | 3.9259 | 5.8380 | 5.8731 | 6.1503 |
| (0.4, 0.5, 0.5) | 3.4184 | 3.5338 | 3.9256 | 5.7725 | 5.8368 | 6.2678 |
| (0.5, 0.5, 0) | 3.3794 | 3.4989 | 3.9251 | 5.7965 | 5.9676 | 6.3706 |
| (0.5, 0.5, 0.5) | 3.4036 | 3.4504 | 3.9121 | 5.7577 | 5.8209 | 6.3084 |
| (0.4, 0.5, 0.333) | 3.4216 | 3.5588 | 3.9229 | 5.8204 | 5.8586 | 6.3120 |
| (0.5, 0.5, 0.167) | 3.3918 | 3.4839 | 3.9224 | 5.7947 | 5.9114 | 6.3646 |
| (0.3, −0.333, 0) | 3.4746 | 3.6599 | 3.9209 | 5.7832 | 5.9312 | 6.2688 |

BoltzTraP2 returned 4.1090 eV for the valence band's top and 5.5738 eV for the conduction band's bottom. Their difference is a gap of 1.465 eV, against 1.522 eV in the run that relaxed the cell, which had rVV10 and other settings. The gap is left as it is, with no hybrid's correction.

A series can swing between its points, so 40 further k-points beside the edges were calculated and kept out of the fit:

| k | V1 calculated | V1 fitted | C1 calculated | C1 fitted |
| --- | --- | --- | --- | --- |
| (0.003, 0.488, −0.007) | 4.1081 | 4.1082 | 5.7414 | 5.7417 |
| (−0.016, 0.491, 0.019) | 4.1079 | 4.1082 | 5.7419 | 5.7415 |
| (−0.01, −0.468, −0.047) | 4.1069 | 4.1077 | 5.7432 | 5.7446 |
| (−0.041, −0.441, 0.038) | 4.1047 | 4.1069 | 5.7336 | 5.7401 |
| (0.003, 0.488, 0.159) | 4.1009 | 4.1011 | 5.7725 | 5.7711 |
| (−0.016, 0.491, 0.185) | 4.1010 | 4.1012 | 5.7774 | 5.7717 |
| (−0.01, −0.468, 0.119) | 4.1013 | 4.1017 | 5.7524 | 5.7614 |
| (−0.041, −0.441, 0.205) | 4.0932 | 4.0944 | 5.7508 | 5.7593 |
| (0.003, 0.488, 0.326) | 4.0822 | 4.0823 | 5.7623 | 5.7609 |
| (−0.016, 0.491, 0.352) | 4.0819 | 4.0821 | 5.7526 | 5.7541 |
| (−0.01, −0.468, 0.286) | 4.0825 | 4.0825 | 5.7615 | 5.7627 |
| (−0.041, −0.441, 0.371) | 4.0750 | 4.0760 | 5.7400 | 5.7425 |
| (0.103, 0.488, −0.007) | 4.0946 | 4.0951 | 5.7129 | 5.7131 |
| (0.084, 0.491, 0.019) | 4.0966 | 4.0974 | 5.7240 | 5.7239 |
| (0.09, −0.468, −0.047) | 4.0933 | 4.0928 | 5.7125 | 5.7101 |
| (0.059, −0.441, 0.038) | 4.0856 | 4.0852 | 5.7272 | 5.7254 |
| (0.103, 0.488, −0.174) | 4.0989 | 4.0992 | 5.7239 | 5.7242 |
| (0.084, 0.491, −0.148) | 4.1030 | 4.1038 | 5.7360 | 5.7347 |
| (0.09, −0.468, −0.214) | 4.0952 | 4.0946 | 5.7215 | 5.7214 |
| (0.059, −0.441, −0.129) | 4.0983 | 4.0988 | 5.7385 | 5.7296 |
| (0.103, −0.178, −0.341) | 3.9581 | 3.9587 | 5.5960 | 5.5959 |
| (0.084, −0.175, −0.315) | 3.9588 | 3.9605 | 5.6115 | 5.6109 |
| (0.09, −0.135, −0.38) | 3.9435 | 3.9424 | 5.6045 | 5.6046 |
| (0.059, −0.108, −0.295) | 3.9535 | 3.9517 | 5.6348 | 5.6341 |
| (0.203, −0.345, −0.341) | 3.9941 | 3.9939 | 5.6012 | 5.6012 |
| (0.184, −0.342, −0.315) | 4.0054 | 4.0053 | 5.5949 | 5.5952 |
| (0.19, −0.302, −0.38) | 3.9761 | 3.9767 | 5.5911 | 5.5911 |
| (0.159, −0.274, −0.295) | 3.9888 | 3.9893 | 5.5787 | 5.5788 |
| (0.203, −0.345, −0.174) | 4.0037 | 4.0037 | 5.6030 | 5.6030 |
| (0.184, −0.342, −0.148) | 4.0101 | 4.0100 | 5.6024 | 5.6023 |
| (0.19, −0.302, −0.214) | 3.9922 | 3.9920 | 5.5883 | 5.5883 |
| (0.159, −0.274, −0.129) | 3.9888 | 3.9891 | 5.6038 | 5.6038 |
| (0.203, −0.178, 0.493) | 3.9173 | 3.9177 | 5.6003 | 5.6002 |
| (0.184, −0.175, −0.481) | 3.9272 | 3.9270 | 5.5890 | 5.5892 |
| (0.19, −0.135, 0.453) | 3.9095 | 3.9081 | 5.6066 | 5.6068 |
| (0.159, −0.108, −0.462) | 3.9367 | 3.9334 | 5.5902 | 5.5912 |
| (0.203, −0.178, −0.341) | 3.9525 | 3.9528 | 5.5890 | 5.5890 |
| (0.184, −0.175, −0.315) | 3.9605 | 3.9599 | 5.5824 | 5.5827 |
| (0.19, −0.135, −0.38) | 3.9503 | 3.9492 | 5.5897 | 5.5901 |
| (0.159, −0.108, −0.295) | 3.9684 | 3.9663 | 5.5953 | 5.5966 |

Over all the bands, weighted by how near each level is to its edge, the root mean square miss is 1.7 meV. The series overshoots the calculated edges by 7 meV at most.

### Valleys and band edges

A valley is a minimum of a band's distance from the gap. Minima with a barrier of under 15 meV between them count as one valley, which is placed at a point of symmetry if it holds one, and its depth is that of its lowest point. These lie within 0.3 eV of their edge. Copies are those that symmetry makes, less any that are joined in that way, and more copies or bands hold more carriers at the same energy.

| Carriers | k | Depth (eV) | Copies | Bands |
| --- | --- | --- | --- | --- |
| holes | (0, 0.5, 0) | 0.000 | 1 | 1 |
| holes | (0.059, 0.229, −0.146) | 0.170 | 2 | 1 |
| electrons | (0.167, −0.229, −0.333) | 0.000 | 2 | 1 |
| electrons | (0.095, −0.479, −0.125) | 0.226 | 2 | 1 |
| electrons | (0.5, 0.5, 0.5) | 0.247 | 1 | 1 |

The highest valence band is 0.30 eV wide among the calculated points, and the lowest conduction band 0.30 eV.

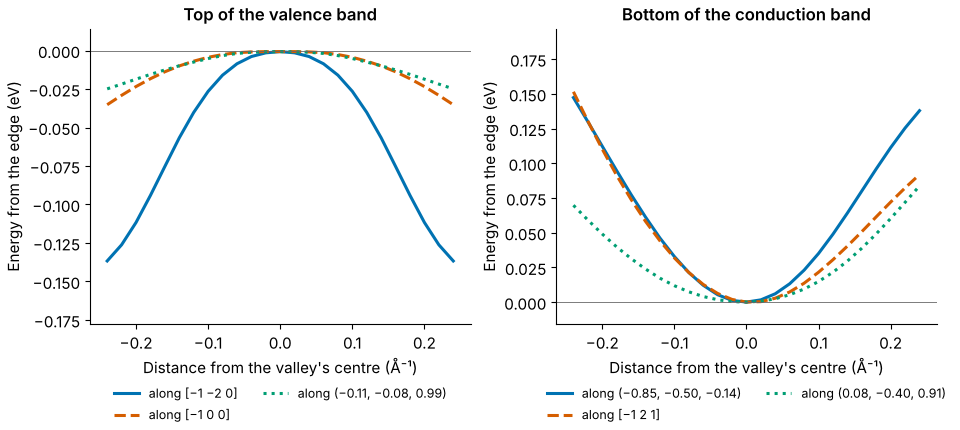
The interpolated bands of Ho2Re3H18 (S10) near each edge, in r²SCAN, along the three principal axes of that side's conductivity. Thick lines are the band at the edge, and thin ones any of the next three that come into view. The two panels have their own scales.

The band at the holes' edge, in eV from that edge, through k = (0, 0.5, 0):

| Distance (Å⁻¹) | Along [−1 −2 0] | Along [−1 0 0] | Along (−0.11, −0.08, 0.99) |
| --- | --- | --- | --- |
| −0.24 | −0.1367 | −0.0352 | −0.0249 |
| −0.22 | −0.1262 | −0.0291 | −0.0218 |
| −0.20 | −0.1117 | −0.0234 | −0.0186 |
| −0.18 | −0.0941 | −0.0183 | −0.0155 |
| −0.16 | −0.0753 | −0.0138 | −0.0126 |
| −0.14 | −0.0567 | −0.0100 | −0.0099 |
| −0.12 | −0.0402 | −0.0069 | −0.0075 |
| −0.10 | −0.0265 | −0.0044 | −0.0052 |
| −0.08 | −0.0160 | −0.0026 | −0.0033 |
| −0.06 | −0.0086 | −0.0014 | −0.0019 |
| −0.04 | −0.0039 | −0.0009 | −0.0011 |
| −0.02 | −0.0015 | −0.0007 | −0.0008 |
| 0.00 | −0.0007 | −0.0007 | −0.0007 |
| 0.02 | −0.0015 | −0.0007 | −0.0008 |
| 0.04 | −0.0039 | −0.0009 | −0.0011 |
| 0.06 | −0.0086 | −0.0014 | −0.0019 |
| 0.08 | −0.0160 | −0.0026 | −0.0033 |
| 0.10 | −0.0265 | −0.0044 | −0.0052 |
| 0.12 | −0.0402 | −0.0069 | −0.0075 |
| 0.14 | −0.0567 | −0.0100 | −0.0099 |
| 0.16 | −0.0753 | −0.0138 | −0.0126 |
| 0.18 | −0.0941 | −0.0183 | −0.0155 |
| 0.20 | −0.1117 | −0.0234 | −0.0186 |
| 0.22 | −0.1262 | −0.0291 | −0.0218 |
| 0.24 | −0.1367 | −0.0352 | −0.0249 |

Its rise is its mean move away from the gap at ±0.04 Å⁻¹, and a parabola has m/mₑ = 3.81 eV Å² × k² over that rise. These masses are the fitted series' at this one point, and the next section's average over all the warm carriers. A rise that is smaller than the fit's miss of 1.7 meV gives only a rough one.

| Along | Rise (meV) | Mass (mₑ) |
| --- | --- | --- |
| [−1 −2 0] | 3.20 | 1.9 |
| [−1 0 0] | 0.20 | flat |
| (−0.11, −0.08, 0.99) | 0.40 | 15 |

The band at the electrons' edge, in eV from that edge, through k = (0.167, −0.229, −0.333):

| Distance (Å⁻¹) | Along (−0.85, −0.50, −0.14) | Along [−1 2 1] | Along (0.08, −0.40, 0.91) |
| --- | --- | --- | --- |
| −0.24 | 0.1473 | 0.1515 | 0.0698 |
| −0.22 | 0.1300 | 0.1304 | 0.0592 |
| −0.20 | 0.1123 | 0.1102 | 0.0491 |
| −0.18 | 0.0947 | 0.0913 | 0.0398 |
| −0.16 | 0.0775 | 0.0740 | 0.0314 |
| −0.14 | 0.0613 | 0.0582 | 0.0239 |
| −0.12 | 0.0462 | 0.0442 | 0.0173 |
| −0.10 | 0.0329 | 0.0319 | 0.0119 |
| −0.08 | 0.0214 | 0.0214 | 0.0075 |
| −0.06 | 0.0122 | 0.0128 | 0.0041 |
| −0.04 | 0.0054 | 0.0063 | 0.0018 |
| −0.02 | 0.0013 | 0.0020 | 0.0004 |
| 0.00 | 0.0001 | 0.0001 | 0.0001 |
| 0.02 | 0.0017 | 0.0004 | 0.0007 |
| 0.04 | 0.0061 | 0.0029 | 0.0025 |
| 0.06 | 0.0133 | 0.0074 | 0.0054 |
| 0.08 | 0.0231 | 0.0137 | 0.0095 |
| 0.10 | 0.0351 | 0.0216 | 0.0149 |
| 0.12 | 0.0490 | 0.0306 | 0.0216 |
| 0.14 | 0.0642 | 0.0404 | 0.0296 |
| 0.16 | 0.0801 | 0.0508 | 0.0389 |
| 0.18 | 0.0960 | 0.0615 | 0.0492 |
| 0.20 | 0.1113 | 0.0721 | 0.0603 |
| 0.22 | 0.1254 | 0.0823 | 0.0719 |
| 0.24 | 0.1379 | 0.0919 | 0.0837 |

Its rises and masses are found in the same way.

| Along | Rise (meV) | Mass (mₑ) |
| --- | --- | --- |
| (−0.85, −0.50, −0.14) | 5.65 | 1.1 |
| [−1 2 1] | 4.50 | 1.4 |
| (0.08, −0.40, 0.91) | 2.05 | 3.0 |

### Effective masses

The mass that counts for conduction averages over every valley and band that the carriers occupy. With one time τ between collisions, σ = ne²τ/m, so the calculated σ/τ and n give the tensor 1/m without any knowledge of τ.

For holes at 300 K, BoltzTraP2 returned these densities and conductivities, with σ/τ in 10¹⁶ S/(m s):

| Fermi level into the band (eV) | Holes per cm³ | xx | xy | xz | yy | yz | zz |
| --- | --- | --- | --- | --- | --- | --- | --- |
| −0.260 | 1.02×10¹⁶ | 0.0049 | 0.0008 | 0.0004 | 0.0179 | 0.0013 | 0.0024 |
| −0.240 | 2.21×10¹⁶ | 0.0107 | 0.0016 | 0.0008 | 0.0389 | 0.0028 | 0.0052 |
| −0.220 | 4.78×10¹⁶ | 0.0232 | 0.0036 | 0.0017 | 0.0843 | 0.0061 | 0.0113 |
| −0.200 | 1.04×10¹⁷ | 0.0504 | 0.0077 | 0.0036 | 0.1827 | 0.0132 | 0.0246 |
| −0.180 | 2.25×10¹⁷ | 0.1092 | 0.0167 | 0.0079 | 0.3959 | 0.0287 | 0.0533 |
| −0.160 | 4.87×10¹⁷ | 0.2366 | 0.0363 | 0.0170 | 0.8579 | 0.0621 | 0.1154 |
| −0.140 | 1.05×10¹⁸ | 0.5124 | 0.0785 | 0.0368 | 1.8577 | 0.1344 | 0.2499 |
| −0.120 | 2.28×10¹⁸ | 1.1086 | 0.1697 | 0.0792 | 4.0181 | 0.2904 | 0.5400 |
| −0.100 | 4.93×10¹⁸ | 2.3927 | 0.3655 | 0.1696 | 8.6689 | 0.6248 | 1.1629 |
| −0.080 | 1.06×10¹⁹ | 5.1389 | 0.7818 | 0.3583 | 18.6026 | 1.3334 | 2.4862 |
| −0.060 | 2.25×10¹⁹ | 10.9252 | 1.6472 | 0.7350 | 39.4756 | 2.7963 | 5.2343 |
| −0.040 | 4.70×10¹⁹ | 22.7578 | 3.3698 | 1.4220 | 81.9164 | 5.6653 | 10.6903 |
| −0.020 | 9.46×10¹⁹ | 45.6560 | 6.5330 | 2.4620 | 163.0920 | 10.7726 | 20.6589 |

Between those rows, the 1.0×10¹⁷ holes per cm³ of a net doping of 10¹⁷ have this σ/τ, in the same unit:

```
    0.048578     0.007449     0.003495
    0.007449     0.176168     0.012760
    0.003495     0.012760     0.023713
```

Dividing by ne²/mₑ = 0.2818, also in that unit, gives 1/m in 1/mₑ:

```
    0.17239     0.02643     0.01240
    0.02643     0.62517     0.04528
    0.01240     0.04528     0.08415
```

Its principal masses are 1.6 along [1 2 0], 5.8 along [1 0 0] and 13 along (−0.11, −0.08, 0.99). The conductivity mass of grains side by side is their harmonic mean, 3.40 mₑ. The Fermi level lies 0.201 eV from the edge, inside the gap, where one parabolic band of free electrons would hold 1.06×10¹⁶ per cm³. The density-of-states mass is therefore (1.00×10¹⁷/1.06×10¹⁶)^(2/3) = 4.47 mₑ.

With four different tenths of the k-points left out of the fit, though never the two at the edges, the conductivity mass is 3.312, 3.381, 3.366 and 3.402. Its largest change, 0.090 mₑ, is taken as the error from the sampling.

For electrons at 300 K, BoltzTraP2 returned these densities and conductivities, with σ/τ in 10¹⁶ S/(m s):

| Fermi level into the band (eV) | Electrons per cm³ | xx | xy | xz | yy | yz | zz |
| --- | --- | --- | --- | --- | --- | --- | --- |
| −0.245 | 1.04×10¹⁶ | 0.0168 | 0.0020 | 0.0001 | 0.0139 | 0.0023 | 0.0092 |
| −0.225 | 2.25×10¹⁶ | 0.0364 | 0.0043 | 0.0003 | 0.0301 | 0.0050 | 0.0199 |
| −0.205 | 4.87×10¹⁶ | 0.0789 | 0.0094 | 0.0005 | 0.0652 | 0.0109 | 0.0431 |
| −0.185 | 1.06×10¹⁷ | 0.1709 | 0.0204 | 0.0012 | 0.1414 | 0.0236 | 0.0935 |
| −0.165 | 2.29×10¹⁷ | 0.3703 | 0.0442 | 0.0026 | 0.3064 | 0.0512 | 0.2026 |
| −0.145 | 4.96×10¹⁷ | 0.8021 | 0.0958 | 0.0056 | 0.6638 | 0.1109 | 0.4389 |
| −0.125 | 1.07×10¹⁸ | 1.7356 | 0.2074 | 0.0121 | 1.4365 | 0.2399 | 0.9499 |
| −0.105 | 2.32×10¹⁸ | 3.7481 | 0.4482 | 0.0264 | 3.1029 | 0.5179 | 2.0519 |
| −0.085 | 5.00×10¹⁸ | 8.0592 | 0.9650 | 0.0580 | 6.6758 | 1.1131 | 4.4144 |
| −0.065 | 1.07×10¹⁹ | 17.1726 | 2.0624 | 0.1289 | 14.2424 | 2.3692 | 9.4174 |
| −0.045 | 2.26×10¹⁹ | 35.9278 | 4.3410 | 0.2929 | 29.8730 | 4.9458 | 19.7499 |
| −0.025 | 4.65×10¹⁹ | 72.6077 | 8.8766 | 0.6860 | 60.6729 | 9.9522 | 40.0988 |
| −0.005 | 9.18×10¹⁹ | 138.4190 | 17.2774 | 1.6497 | 116.7150 | 18.8301 | 77.0686 |

Between those rows, the 1.0×10¹⁷ electrons per cm³ of a net doping of 10¹⁷ have this σ/τ, in the same unit:

```
    0.1618     0.0193     0.0011
    0.0193     0.1339     0.0224
    0.0011     0.0224     0.0885
```

Dividing by ne²/mₑ = 0.2818, also in that unit, gives 1/m in 1/mₑ:

```
    0.574     0.069     0.004
    0.069     0.475     0.079
    0.004     0.079     0.314
```

Its principal masses are 1.6 along (0.85, 0.50, 0.14), 2.1 along [−1 2 1] and 3.6 along (0.08, −0.40, 0.91). The conductivity mass of grains side by side is their harmonic mean, 2.20 mₑ. The Fermi level lies 0.186 eV from the edge, inside the gap, where one parabolic band of free electrons would hold 1.87×10¹⁶ per cm³. The density-of-states mass is therefore (1.00×10¹⁷/1.87×10¹⁶)^(2/3) = 3.06 mₑ.

With four different tenths of the k-points left out of the fit, though never the two at the edges, the conductivity mass is 2.193, 2.188, 2.199 and 2.207. Its largest change, 0.012 mₑ, is taken as the error from the sampling. BoltzTraP2's four fits and sums, for both carriers, took 16 s on 4 CPUs (AMD EPYC).

Hotter carriers reach further from the edge, where a band is no longer a parabola and other valleys begin:

| Carriers | T (K) | Lightest | Middle | Heaviest | Conductivity mass | Density-of-states mass |
| --- | --- | --- | --- | --- | --- | --- |
| holes | 300 | 1.59 | 5.82 | 12.6 | 3.40 | 4.47 |
| holes | 600 | 2.40 | 6.89 | 21.0 | 4.93 | 4.50 |
| holes | 900 | 3.39 | 7.93 | over 30 | 6.61 | 4.50 |
| electrons | 300 | 1.63 | 2.13 | 3.57 | 2.20 | 3.06 |
| electrons | 600 | 2.85 | 3.75 | 6.03 | 3.83 | 3.68 |
| electrons | 900 | 4.31 | 5.28 | 8.85 | 5.61 | 3.94 |

### The undoped crystal

A band holds carriers as N = 2(m kT/2πħ²)^(3/2) levels at its edge would, with m the density-of-states mass above. Heat then excites nᵢ = √(N_c N_v) exp(−E_g/2kT) of each kind. The gap is 1.465 eV, as these bands have it, with no hybrid's correction, which may make nᵢ too high, and is kept at its value for atoms at rest.

| T (K) | N_c (per cm³) | N_v (per cm³) | E_g/2kT | nᵢ (per cm³) | Fermi level above the valence top (eV) |
| --- | --- | --- | --- | --- | --- |
| 300 | 1.34×10²⁰ | 2.38×10²⁰ | 28.33 | 8.88×10⁷ | 0.740 |
| 600 | 5.00×10²⁰ | 6.77×10²⁰ | 14.16 | 4.10×10¹⁴ | 0.740 |
| 900 | 1.02×10²¹ | 1.24×10²¹ | 9.44 | 8.93×10¹⁶ | 0.740 |

### The Hall effect

With one kind of carrier alone, a Hall measurement gives n/r in place of the carriers' density n. With one time between collisions, the factor r is 1 for a single parabolic band, and departs from it where bands are warped or where light and heavy carriers conduct together. The sums were taken on a mesh of 125×63×55. For each carrier, S is the sum of v²(−∂f/∂E) along an axis, in 1/mₑ, and A is that of the slopes times the band's curvature in the plane of two axes, in 1/mₑ². For a field along axis 3, r₃ = A₁₂/(S₁S₂), and likewise for the others. None is given where the carriers would have to move along an axis with a mass over 3, since they would hop. A time that changes with energy would raise r. The fit and these sums took 10 s on 16 CPUs (Intel Xeon).

For electrons, axes 1, 2 and 3 lie along (−0.85, −0.50, −0.14), [−1 2 1] and (0.08, −0.40, 0.91).

| T (K) | Per cm³ | S₁ | S₂ | S₃ | A₂₃ | A₁₃ | A₁₂ | r₃ |
| --- | --- | --- | --- | --- | --- | --- | --- | --- |
| 300 | 10¹⁷ | 0.6150 | 0.4686 | 0.2798 | 0.1403 | 0.1752 | 0.3226 | 1.12 |
| 300 | 10¹⁹ | 0.6108 | 0.4652 | 0.2784 | 0.1388 | 0.1732 | 0.3185 | 1.12 |
| 300 | 10²⁰ | 0.5750 | 0.4358 | 0.2663 | 0.1254 | 0.1557 | 0.2841 | 1.13 |
| 600 | 10¹⁷ | 0.3490 | 0.2668 | 0.1674 | 0.05936 | 0.06921 | 0.1260 | 1.35 |
| 600 | 10¹⁹ | 0.3476 | 0.2657 | 0.1668 | 0.05893 | 0.06865 | 0.1250 | 1.35 |
| 600 | 10²⁰ | 0.3353 | 0.2564 | 0.1615 | 0.05522 | 0.06380 | 0.1160 | 1.35 |
| 900 | 10¹⁷ | 0.2291 | 0.1887 | 0.1169 | 0.03240 | 0.03458 | 0.06148 | 1.42 |
| 900 | 10¹⁹ | 0.2284 | 0.1883 | 0.1166 | 0.03224 | 0.03438 | 0.06111 | 1.42 |
| 900 | 10²⁰ | 0.2229 | 0.1845 | 0.1143 | 0.03088 | 0.03261 | 0.05784 | 1.41 |

### Limits

A mass's error bar is its largest change when a tenth of the k-points is left out of the fit. That covers the sampling alone, and not the functional or the model. Along (0.08, −0.40, 0.91) the electrons' mass is over 3, so their motion that way would be by hopping, and band transport's values along it aren't to be believed. Spin–orbit coupling is left out of S10, though heavy elements make up much of a band edge in the run that relaxed the cell, so that side's mass is uncertain. The 4f electrons are held in the core, so their levels and moments, which may trap or scatter carriers, are left out. No Boltzmann mobility is given for holes. The holes' conductivity mass is over 3 electron masses, so they would go only about an atomic spacing between collisions, and band transport doesn't describe them. No Boltzmann mobility is given for electrons. It would need the static permittivity and the elastic constants of this cell from DFT. Whether the crystal can be doped is a question for its defects.

## Thermoelectric transport in Ho2Re3H18 (S10)

The bands are VASP's, in r²SCAN, with a Hubbard U where the polymorph has one.

The values are those of state S10, which stands for the polymorph. The bands, and any rates of scattering, are those of the calculation of the carriers.

### From the bands alone

The Seebeck coefficient S is the mean entropy that a carrier takes with it, over its charge. It depends on how the time between collisions changes with energy, and not on its size, so with few carriers, all of one kind, the bands nearly settle it. Rigid bands are filled to each doping. Two simple models show how much it hangs on the scattering: one time for all carriers, and a rate in proportion to the density of states, as sound waves give. σ/τ is the conductivity for each second of that one time. A mean S is tr(σS)/tr σ, in which each direction counts by its conductivity, so off-diagonal terms can put it outside the three entries shown. The second model's rate can turn the sign of S, which is that model's doing and no prediction. Where heat excites about as many carriers as the doping gives, electrons and holes cancel in S, which then hangs on the gap and on the ratio of their times.

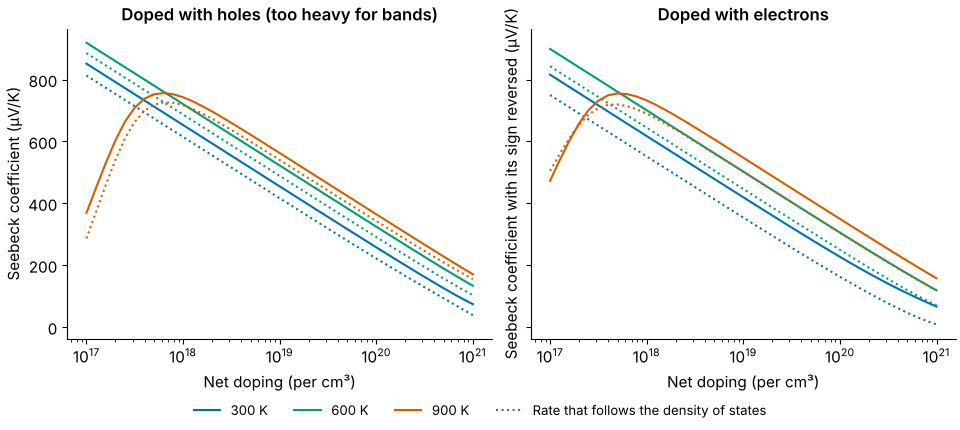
The Seebeck coefficient of Ho2Re3H18 (S10) from its bands alone, for grains side by side. Solid lines give every carrier the same time between collisions, and dotted ones a rate of scattering in proportion to the density of states. Where the carriers are too heavy for bands, the values are only formal.

With holes, which are too heavy for band transport, so that these are formal values, BoltzTraP2's sums give the following, with S in μV/K:

| T (K) | Net doping per cm³ | Fermi level into the band (eV) | S xx | S yy | S zz | Mean S | Mean S in the second model | σ/τ (S/(m s)) |
| --- | --- | --- | --- | --- | --- | --- | --- | --- |
| 300 | 10¹⁷ | −0.201 | +871 | +853 | +821 | +851 | +813 | 8.28×10¹⁴ |
| 300 | 3×10¹⁷ | −0.173 | +777 | +758 | +727 | +757 | +718 | 2.48×10¹⁵ |
| 300 | 10¹⁸ | −0.141 | +673 | +655 | +623 | +653 | +615 | 8.28×10¹⁵ |
| 300 | 3×10¹⁸ | −0.113 | +579 | +560 | +528 | +559 | +520 | 2.48×10¹⁶ |
| 300 | 10¹⁹ | −0.081 | +475 | +456 | +425 | +455 | +417 | 8.26×10¹⁶ |
| 300 | 3×10¹⁹ | −0.052 | +381 | +362 | +331 | +361 | +323 | 2.47×10¹⁷ |
| 300 | 10²⁰ | −0.018 | +278 | +258 | +230 | +258 | +222 | 8.07×10¹⁷ |
| 300 | 3×10²⁰ | +0.018 | +187 | +164 | +145 | +166 | +133 | 2.29×10¹⁸ |
| 300 | 10²¹ | +0.075 | +101 | +64 | +83 | +74 | +38 | 6.09×10¹⁸ |
| 600 | 10¹⁷ | −0.456 | +949 | +911 | +906 | +919 | +885 | 5.72×10¹⁴ |
| 600 | 3×10¹⁷ | −0.399 | +854 | +816 | +812 | +824 | +791 | 1.72×10¹⁵ |
| 600 | 10¹⁸ | −0.337 | +751 | +712 | +708 | +721 | +687 | 5.72×10¹⁵ |
| 600 | 3×10¹⁸ | −0.280 | +656 | +618 | +613 | +626 | +592 | 1.71×10¹⁶ |
| 600 | 10¹⁹ | −0.218 | +552 | +514 | +510 | +522 | +489 | 5.71×10¹⁶ |
| 600 | 3×10¹⁹ | −0.160 | +458 | +419 | +415 | +428 | +394 | 1.70×10¹⁷ |
| 600 | 10²⁰ | −0.096 | +355 | +316 | +313 | +325 | +291 | 5.59×10¹⁷ |
| 600 | 3×10²⁰ | −0.034 | +262 | +222 | +222 | +231 | +198 | 1.60×10¹⁸ |
| 600 | 10²¹ | +0.046 | +165 | +121 | +127 | +134 | +103 | 4.53×10¹⁸ |
| 900 | 10¹⁷ | −0.699 | +242 | +568 | −170 | +369 | +286 | 9.13×10¹⁴ |
| 900 | 3×10¹⁷ | −0.640 | +672 | +759 | +420 | +701 | +653 | 1.51×10¹⁵ |
| 900 | 10¹⁸ | −0.552 | +769 | +739 | +689 | +743 | +717 | 4.34×10¹⁵ |
| 900 | 3×10¹⁸ | −0.467 | +698 | +653 | +643 | +664 | +642 | 1.28×10¹⁶ |
| 900 | 10¹⁹ | −0.374 | +597 | +550 | +545 | +563 | +540 | 4.26×10¹⁶ |
| 900 | 3×10¹⁹ | −0.288 | +502 | +456 | +451 | +468 | +446 | 1.27×10¹⁷ |
| 900 | 10²⁰ | −0.193 | +399 | +352 | +347 | +365 | +343 | 4.19×10¹⁷ |
| 900 | 3×10²⁰ | −0.104 | +305 | +258 | +253 | +271 | +250 | 1.22×10¹⁸ |
| 900 | 10²¹ | +0.005 | +206 | +156 | +150 | +171 | +155 | 3.62×10¹⁸ |

With four different tenths of the k-points left out of the fit, the mean S at 300 K and 10¹⁹ holes per cm³ is +451.8, +453.0, +453.7 and +454.6.

With electrons, BoltzTraP2's sums give the following, with S in μV/K:

| T (K) | Net doping per cm³ | Fermi level into the band (eV) | S xx | S yy | S zz | Mean S | Mean S in the second model | σ/τ (S/(m s)) |
| --- | --- | --- | --- | --- | --- | --- | --- | --- |
| 300 | 10¹⁷ | −0.186 | −811 | −820 | −819 | −816 | −750 | 1.28×10¹⁵ |
| 300 | 3×10¹⁷ | −0.158 | −716 | −725 | −725 | −721 | −655 | 3.84×10¹⁵ |
| 300 | 10¹⁸ | −0.127 | −613 | −622 | −621 | −617 | −552 | 1.28×10¹⁶ |
| 300 | 3×10¹⁸ | −0.098 | −518 | −527 | −526 | −523 | −457 | 3.83×10¹⁶ |
| 300 | 10¹⁹ | −0.067 | −415 | −424 | −423 | −420 | −354 | 1.27×10¹⁷ |
| 300 | 3×10¹⁹ | −0.037 | −322 | −330 | −330 | −326 | −261 | 3.77×10¹⁷ |
| 300 | 10²⁰ | −0.002 | −223 | −231 | −230 | −227 | −163 | 1.20×10¹⁸ |
| 300 | 3×10²⁰ | +0.036 | −141 | −146 | −145 | −144 | −80 | 3.18×10¹⁸ |
| 300 | 10²¹ | +0.091 | −71 | −61 | −66 | −66 | −9 | 7.34×10¹⁸ |
| 600 | 10¹⁷ | −0.440 | −896 | −901 | −901 | −899 | −843 | 7.36×10¹⁴ |
| 600 | 3×10¹⁷ | −0.384 | −802 | −806 | −806 | −804 | −748 | 2.21×10¹⁵ |
| 600 | 10¹⁸ | −0.321 | −698 | −703 | −703 | −701 | −645 | 7.35×10¹⁵ |
| 600 | 3×10¹⁸ | −0.264 | −603 | −608 | −608 | −606 | −550 | 2.20×10¹⁶ |
| 600 | 10¹⁹ | −0.202 | −500 | −505 | −505 | −503 | −446 | 7.33×10¹⁶ |
| 600 | 3×10¹⁹ | −0.145 | −405 | −410 | −410 | −408 | −352 | 2.18×10¹⁷ |
| 600 | 10²⁰ | −0.081 | −303 | −308 | −307 | −306 | −250 | 7.07×10¹⁷ |
| 600 | 3×10²⁰ | −0.018 | −211 | −216 | −216 | −214 | −159 | 1.97×10¹⁸ |
| 600 | 10²¹ | +0.061 | −114 | −121 | −120 | −119 | −70 | 5.21×10¹⁸ |
| 900 | 10¹⁷ | −0.683 | −568 | −242 | −751 | −473 | −504 | 9.89×10¹⁴ |
| 900 | 3×10¹⁷ | −0.625 | −750 | −648 | −807 | −727 | −705 | 1.73×10¹⁵ |
| 900 | 10¹⁸ | −0.537 | −727 | −732 | −743 | −733 | −690 | 5.09×10¹⁵ |
| 900 | 3×10¹⁸ | −0.452 | −641 | −659 | −653 | −650 | −605 | 1.51×10¹⁶ |
| 900 | 10¹⁹ | −0.359 | −538 | −557 | −549 | −547 | −502 | 5.01×10¹⁶ |
| 900 | 3×10¹⁹ | −0.273 | −443 | −463 | −455 | −453 | −408 | 1.50×10¹⁷ |
| 900 | 10²⁰ | −0.178 | −340 | −360 | −352 | −350 | −305 | 4.90×10¹⁷ |
| 900 | 3×10²⁰ | −0.089 | −246 | −268 | −258 | −257 | −213 | 1.40×10¹⁸ |
| 900 | 10²¹ | +0.020 | −143 | −172 | −159 | −158 | −119 | 4.00×10¹⁸ |

With four different tenths of the k-points left out of the fit, the mean S at 300 K and 10¹⁹ electrons per cm³ is −418.9, −418.5, −419.3 and −420.0.

### Limits

The error bar on a Seebeck coefficient from the bands alone is its largest change when a tenth of the k-points is left out of the fit. That covers the sampling alone, and not the functional or the model. Along (0.08, −0.40, 0.91) the electrons' mass is over 3, so their motion that way would be by hopping, and band transport's values along it aren't to be believed. Spin–orbit coupling is left out of S10, though heavy elements make up much of a band edge in the run that relaxed the cell, so that side's mass is uncertain. The 4f electrons are held in the core, so their levels and moments, which may trap or scatter carriers, are left out. No power factor is given for holes. The holes' conductivity mass is over 3 electron masses, so they would go only about an atomic spacing between collisions, and band transport doesn't describe them. No power factor is given for electrons. It would need the static permittivity and the elastic constants of this cell from DFT. The holes are so heavy that they may hop, and the Seebeck coefficient of a band then doesn't apply. The bands are taken as rigid, and as they are at 0 K. Whether the crystal can be doped so far, or survives these temperatures, isn't decided here.
